# Simulated properties of NaCr3Cl8O, polymorph S83

The nominal charges in NaCr3Cl8O are Na +1, Cr +3, Cl -1 and O -2. A structure search gave the polymorphs and their orderings their names. “The learned potential” is the interatomic potential of that search. These logs supplement a report on the compound, whose other calculations supply the inputs that aren't derived here.

S83, an ordered state, as relaxed in r²SCAN+rVV10 with no U, in fractional coordinates:
P-1; a 5.879, b 5.972, c 15.784, α 91.3, β 98.9, γ 102.3
Na 2i 0.274 0.959 0.431
Cr 2i 0.952 0.489 0.890
Cr 2i 0.598 0.522 0.223
Cr 2i 0.684 0.512 0.453
Cl 2i 0.011 0.723 0.555
Cl 2i 0.167 0.244 0.662
Cl 2i 0.777 0.741 0.120
Cl 2i 0.328 0.285 0.115
Cl 2i 0.319 0.751 0.217
Cl 2i 0.870 0.293 0.213
Cl 2i 0.804 0.268 0.998
Cl 2i 0.439 0.301 0.328
O 2i 0.479 0.696 0.478
Na has 6 Cl/O at 2.25–2.90 Å; Cr has 6 Cl/O at 1.87–2.52 Å.
By those neighbours, the Na polyhedra share edges with one another and form chains; the Cr polyhedra share edges with one another and form sheets. All the bonds between cations and anions together form a three-dimensional network.

A calculation below may use another cell or other axes, or relax the structure again.

## Thermal expansion and heat capacity of polymorph S83

The phonons here are calculated in the learned interatomic potential that was used for the structure search.

A harmonic crystal doesn't expand. A real one does because its frequencies change with strain, so that straining it can lower the phonons' free energy at the cost of some elastic energy. Two routes are taken. The first expands to first order about the static structure, which gives every direction. The second finds the least of the free energy over several volumes, which also gives the bulk modulus against temperature, but it keeps the static shape of the cell at each volume. Neither includes the change of frequency that the phonons' own amplitudes bring.

### Polymorph S83

The structure (P-1, 26 atoms) was taken from DFT and relaxed again in the learned potential, since phonons need a structure at rest in the forces that are used. Its volume went from 20.541 to 20.572 Å³ per atom, a change of 0.1%, and the furthest that an atom moved within the cell was 0.094 Å. The conventional cell is then a = 5.868, b = 5.987 and c = 15.744 Å, with α = 91.8°, β = 98.9° and γ = 101.3°.

The force constants come from moving each of the 26 atoms of the primitive cell by ±0.02 Å along three axes, in a supercell of 260 atoms whose shortest repeat is 18.3 Å. On a mesh of 12×12×4 wave vectors, which avoids Γ, the frequencies reach 19.47 THz and average 6.92 THz. The lowest is 0.24 THz, so none on this mesh is imaginary.

The softest interpolated modes were calculated again in supercells that hold their wave vectors, which are given in the conventional cell's reciprocal axes.

| q | Atoms in the supercell | Lowest mode as interpolated (THz) | Calculated directly (THz) |
| --- | --- | --- | --- |
| (0, 1/8, 0) | 208 | 0.08i | 0.21 |

The mesh's modes are spread as follows, per atom of the crystal. Each mode is divided among the elements by their shares of its kinetic energy.

| Frequency (THz) | All | O | Na | Cl | Cr |
| --- | --- | --- | --- | --- | --- |
| 0.00 to 0.65 | 0.0079 | 0.0002 | 0.0003 | 0.0048 | 0.0025 |
| 0.65 to 1.30 | 0.0399 | 0.0009 | 0.0016 | 0.0251 | 0.0123 |
| 1.30 to 1.95 | 0.1175 | 0.0025 | 0.0096 | 0.0748 | 0.0306 |
| 1.95 to 2.60 | 0.1418 | 0.0039 | 0.0322 | 0.0766 | 0.0292 |
| 2.60 to 3.25 | 0.1712 | 0.0031 | 0.0336 | 0.1070 | 0.0275 |
| 3.25 to 3.89 | 0.2332 | 0.0033 | 0.0163 | 0.1865 | 0.0271 |
| 3.89 to 4.54 | 0.2525 | 0.0047 | 0.0263 | 0.1810 | 0.0404 |
| 4.54 to 5.19 | 0.1823 | 0.0030 | 0.0341 | 0.1148 | 0.0303 |
| 5.19 to 5.84 | 0.1842 | 0.0037 | 0.0120 | 0.1272 | 0.0413 |
| 5.84 to 6.49 | 0.1989 | 0.0062 | 0.0268 | 0.1213 | 0.0446 |
| 6.49 to 7.14 | 0.0903 | 0.0074 | 0.0086 | 0.0490 | 0.0253 |
| 7.14 to 7.79 | 0.2532 | 0.0255 | 0.0168 | 0.1935 | 0.0175 |
| 7.79 to 8.44 | 0.2364 | 0.0133 | 0.0074 | 0.2017 | 0.0139 |
| 8.44 to 9.09 | 0.1175 | 0.0013 | 0.0011 | 0.0954 | 0.0197 |
| 9.09 to 9.74 | 0.1651 | 0.0049 | 0.0011 | 0.1145 | 0.0445 |
| 9.74 to 10.39 | 0.1378 | 0.0042 | 0.0006 | 0.0608 | 0.0722 |
| 10.39 to 11.03 | 0.1416 | 0.0065 | 0.0012 | 0.0493 | 0.0845 |
| 11.03 to 11.68 | 0.1576 | 0.0081 | 0.0006 | 0.0558 | 0.0930 |
| 11.68 to 12.33 | 0.0174 | 0.0007 | 0.0000 | 0.0063 | 0.0104 |
| 14.93 to 15.58 | 0.0331 | 0.0288 | 0.0000 | 0.0001 | 0.0043 |
| 15.58 to 16.23 | 0.0053 | 0.0046 | 0.0000 | 0.0000 | 0.0007 |
| 17.53 to 18.17 | 0.0401 | 0.0313 | 0.0001 | 0.0002 | 0.0085 |
| 18.17 to 18.82 | 0.0321 | 0.0256 | 0.0001 | 0.0001 | 0.0062 |
| 18.82 to 19.47 | 0.0433 | 0.0370 | 0.0002 | 0.0001 | 0.0060 |

#### Heat capacity and entropy

With x = hν/kT, a mode adds k·x²eˣ/(eˣ − 1)² to the heat capacity, k[x/(eˣ − 1) − ln(1 − e⁻ˣ)] to the entropy, and hν/2 + kT ln(1 − e⁻ˣ) to the free energy. These are averaged over the mesh, and given per atom. The mean square frequency is 62.55 THz², which corresponds to a Debye temperature of (h/k)·√(5⟨ν²⟩/3) = 490 K.

| T (K) | Free energy (meV) | Energy (meV) | Entropy (k) | Cv (k) | Cv (J/(g K)) |
| --- | --- | --- | --- | --- | --- |
| 0 | 42.94 | 42.94 | 0.0000 | 0.0000 | 0.0000 |
| 30 | 42.87 | 43.14 | 0.1037 | 0.2415 | 0.0545 |
| 40 | 42.74 | 43.42 | 0.1968 | 0.4177 | 0.0943 |
| 50 | 42.52 | 43.86 | 0.3103 | 0.6073 | 0.1372 |
| 75 | 41.50 | 45.68 | 0.6461 | 1.0736 | 0.2425 |
| 100 | 39.72 | 48.44 | 1.0117 | 1.4732 | 0.3327 |
| 125 | 37.14 | 51.96 | 1.3757 | 1.7874 | 0.4037 |
| 150 | 33.80 | 56.08 | 1.7237 | 2.0266 | 0.4577 |
| 200 | 24.98 | 65.57 | 2.3547 | 2.3469 | 0.5300 |
| 250 | 13.63 | 76.12 | 2.9007 | 2.5386 | 0.5734 |
| 300 | 0.09 | 87.34 | 3.3751 | 2.6597 | 0.6007 |
| 350 | −15.37 | 98.99 | 3.7915 | 2.7400 | 0.6188 |
| 400 | −32.52 | 110.92 | 4.1612 | 2.7955 | 0.6314 |
| 450 | −51.17 | 123.05 | 4.4929 | 2.8353 | 0.6404 |
| 500 | −71.19 | 135.34 | 4.7932 | 2.8648 | 0.6470 |
| 600 | −114.82 | 160.21 | 5.3193 | 2.9043 | 0.6559 |
| 700 | −162.65 | 185.35 | 5.7690 | 2.9289 | 0.6615 |
| 800 | −214.08 | 210.66 | 6.1612 | 2.9451 | 0.6652 |
| 900 | −268.70 | 236.09 | 6.5088 | 2.9564 | 0.6677 |
| 1000 | −326.16 | 261.61 | 6.8208 | 2.9646 | 0.6696 |

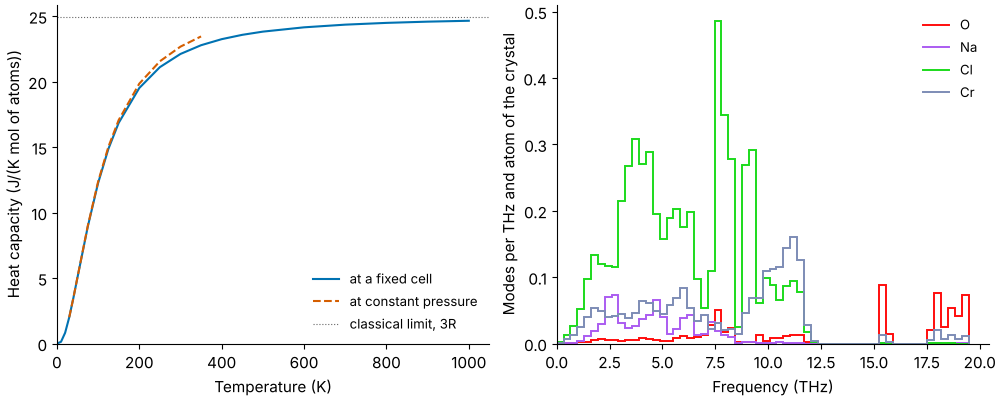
The lattice's heat capacity in S83 (left), and the density of the phonons from which it comes, divided among the elements by their shares of each mode's kinetic energy (right). The curve at constant pressure ends before the strain from warming passes 1.7% in the mean or 3% in one direction.

#### Stiffness

The cell was strained by ±0.6% in each of the six Voigt directions, with shears as engineering strains, and its atoms were relaxed each time. x, y and z are the Cartesian axes in which the conventional cell's unit vectors are a = (1.000, 0.000, 0.000), b = (−0.196, 0.981, 0.000), c = (−0.155, −0.063, 0.986). Stresses are in GPa, and positive in tension.

| Strain | xx | yy | zz | yz | xz | xy | Energy (meV/atom) | Largest shift (Å) |
| --- | --- | --- | --- | --- | --- | --- | --- | --- |
| +xx | 0.490 | 0.067 | 0.140 | −0.009 | −0.004 | −0.008 | 0.193 | 0.008 |
| −xx | −0.505 | −0.071 | −0.146 | 0.010 | 0.004 | 0.008 | 0.196 | 0.008 |
| +yy | 0.066 | 0.242 | 0.072 | 0.017 | 0.002 | −0.026 | 0.097 | 0.010 |
| −yy | −0.071 | −0.260 | −0.079 | −0.019 | −0.002 | 0.027 | 0.102 | 0.010 |
| +zz | 0.141 | 0.073 | 0.441 | −0.020 | −0.001 | 0.008 | 0.173 | 0.008 |
| −zz | −0.145 | −0.078 | −0.454 | 0.021 | 0.001 | −0.008 | 0.177 | 0.008 |
| +yz | −0.010 | 0.015 | −0.021 | 0.059 | 0.011 | 0.003 | 0.026 | 0.010 |
| −yz | 0.009 | −0.021 | 0.020 | −0.059 | −0.010 | −0.003 | 0.025 | 0.010 |
| +xz | −0.005 | 0.001 | −0.002 | 0.011 | 0.163 | −0.006 | 0.066 | 0.006 |
| −xz | 0.002 | −0.003 | 0.000 | −0.010 | −0.163 | 0.005 | 0.066 | 0.006 |
| +xy | −0.008 | −0.027 | 0.008 | 0.004 | −0.005 | 0.022 | 0.012 | 0.010 |
| −xy | 0.008 | 0.025 | −0.008 | −0.002 | 0.005 | −0.024 | 0.012 | 0.009 |

Each column of the stiffness is the difference between two such stresses over 0.012. So C₁₁ = (0.490 − (−0.505))/0.012 = 82.9 GPa. Making the matrix symmetric and giving it the relaxed structure's symmetry changes no entry by more than 0.1 GPa.

| C (GPa) | xx | yy | zz | yz | xz | xy |
| --- | --- | --- | --- | --- | --- | --- |
| xx | 82.9 | 11.4 | 23.8 | −1.6 | −0.6 | −1.3 |
| yy | 11.4 | 41.8 | 12.6 | 3.0 | 0.3 | −4.4 |
| zz | 23.8 | 12.6 | 74.5 | −3.4 | −0.2 | 1.4 |
| yz | −1.6 | 3.0 | −3.4 | 9.9 | 1.8 | 0.5 |
| xz | −0.6 | 0.3 | −0.2 | 1.8 | 27.1 | −0.9 |
| xy | −1.3 | −4.4 | 1.4 | 0.5 | −0.9 | 3.9 |

Its least eigenvalue is 3.0 GPa, so it resists every strain. Its inverse is the compliance S, and one over the sum of S's upper left nine entries is the static bulk modulus under even pressure, 27.1 GPa.

#### Grüneisen parameters

The force constants were calculated again in each of the twelve strained cells. A mode with eigenvector e and angular frequency ω then has γᵢ = −⟨e|∂D/∂εᵢ|e⟩/(2ω²) = −∂ln ω/∂εᵢ, where D is the dynamical matrix, and its volume parameter is the mean of γ along x, y and z. The optical modes at Γ are these. Modes within 0.005 THz share their mean. No separate long-range electric term is added to the phonons, so the splitting of longitudinal from transverse optical modes is missing at Γ and rough near it.

| Mode | THz | Mostly | γ xx | γ yy | γ zz | γ volume |
| --- | --- | --- | --- | --- | --- | --- |
| 4 | 1.34 | Cl 71% | 1.17 | 3.41 | 0.53 | 1.70 |
| 5 | 1.37 | Cl 54% | 0.39 | 3.45 | 1.03 | 1.62 |
| 6 | 1.62 | Cl 69% | 2.45 | 0.13 | 0.68 | 1.08 |
| 7 | 1.65 | Cl 50% | 2.45 | 1.92 | 0.73 | 1.70 |
| 8 | 2.50 | Na 65% | 1.47 | 3.66 | 0.95 | 2.03 |
| 9 | 2.70 | Na 67% | 0.58 | 2.21 | 0.23 | 1.01 |
| 10 | 2.89 | Cl 81% | 0.32 | 0.51 | 1.31 | 0.71 |
| 11 | 3.05 | Cl 68% | 1.12 | 1.75 | 1.29 | 1.39 |
| 12 | 3.06 | Cl 55% | 0.35 | 0.85 | 1.48 | 0.89 |
| 13 | 3.12 | Cl 74% | 0.44 | 0.75 | 1.58 | 0.93 |
| 14 | 3.29 | Cl 64% | 0.85 | 2.26 | 1.66 | 1.59 |
| 15 | 3.33 | Cl 85% | 0.59 | 1.41 | 1.38 | 1.13 |
| 16 | 3.58 | Cl 90% | 0.82 | 0.64 | 1.13 | 0.86 |
| 17 | 3.62 | Cl 88% | 1.03 | 0.46 | 1.08 | 0.86 |
| 18 | 3.76 | Cl 96% | 1.27 | 0.73 | 0.68 | 0.89 |
| 19 | 3.80 | Cl 91% | 2.14 | 0.16 | 1.64 | 1.31 |
| 20 | 4.06 | Cl 75% | 0.96 | 0.51 | 1.13 | 0.87 |
| 21 | 4.11 | Cl 77% | 1.23 | 1.05 | 0.87 | 1.05 |
| 22 | 4.15 | Cl 71% | 1.39 | 1.00 | 1.07 | 1.15 |
| 23 | 4.57 | Cl 51% | 1.32 | 1.53 | 1.10 | 1.32 |
| 24 | 4.59 | Cl 81% | 1.59 | 0.96 | 0.80 | 1.12 |
| 25 | 4.82 | Cl 89% | 1.63 | 0.98 | 1.16 | 1.26 |
| 26 | 4.84 | Cl 86% | 0.47 | 0.65 | 1.10 | 0.74 |
| 27 | 4.88 | Cl 49% | 1.51 | 1.42 | 1.74 | 1.56 |
| 28 | 5.13 | Cl 79% | 0.73 | 0.45 | 0.78 | 0.65 |
| 29 | 5.18 | Cl 55% | 0.73 | 0.29 | 0.81 | 0.61 |
| 30 | 5.21 | Cl 70% | 0.81 | 0.63 | 1.23 | 0.89 |
| 31 | 5.25 | Cl 67% | 1.05 | 0.54 | 0.98 | 0.86 |
| 32 | 5.39 | Cl 69% | 0.31 | 0.17 | 1.01 | 0.49 |
| 33 | 5.62 | Cl 75% | 0.82 | 0.48 | 0.06 | 0.45 |
| 34 | 5.66 | Cl 54% | 0.51 | 0.57 | 0.13 | 0.40 |
| 35 | 6.04 | Cl 54% | 0.93 | 0.61 | 0.19 | 0.58 |
| 36 | 6.14 | Cl 69% | 1.23 | 1.09 | 1.05 | 1.12 |
| 37 | 6.16 | Na 35% | 1.95 | 1.54 | 0.93 | 1.47 |
| 38 | 6.24 | Cl 43% | 0.24 | 0.67 | 0.12 | 0.34 |
| 39 | 6.29 | Cl 65% | 1.30 | 1.01 | 0.26 | 0.86 |
| 40 | 6.47 | Cl 70% | 1.95 | 0.74 | 1.23 | 1.31 |
| 41 | 6.64 | Cl 76% | 1.45 | 0.92 | 0.73 | 1.03 |
| 42 | 6.75 | Cr 48% | 0.49 | 0.23 | 1.23 | 0.65 |
| 43 | 7.12 | Na 31% | 1.34 | 1.53 | 1.37 | 1.41 |
| 44 | 7.36 | Cl 72% | 2.34 | 0.58 | 0.91 | 1.28 |
| 45 | 7.43 | Cl 50% | 0.65 | 0.85 | 0.61 | 0.70 |
| 46 | 7.55 | Cl 99% | 0.45 | 0.31 | 1.06 | 0.61 |
| 47 | 7.60 | Cl 96% | 0.78 | 0.41 | 0.46 | 0.55 |
| 48 | 7.62 | Cl 96% | 0.95 | 0.50 | 0.73 | 0.73 |
| 49 | 7.76 | Cl 77% | 0.68 | 0.74 | 1.38 | 0.93 |
| 50 | 7.83 | Cl 91% | 0.61 | 0.48 | 1.43 | 0.84 |
| 51 | 7.99 | Cl 90% | 0.60 | 0.93 | 1.11 | 0.88 |
| 52 | 8.02 | Cl 97% | 1.07 | 0.37 | 0.41 | 0.62 |
| 53 | 8.07 | Cl 96% | 1.53 | 0.41 | 0.45 | 0.79 |
| 54 | 8.12 | Cl 87% | 0.77 | 0.68 | 1.67 | 1.04 |
| 55 | 8.32 | Cl 64% | 1.04 | 0.89 | 0.65 | 0.86 |
| 56 | 8.84 | Cl 55% | 0.76 | 0.58 | 1.11 | 0.82 |
| 57 | 9.00 | Cl 99% | 0.43 | 0.38 | 0.50 | 0.44 |
| 58 | 9.05 | Cl 98% | 0.65 | 0.41 | 0.43 | 0.50 |
| 59 | 9.23 | Cl 52% | 0.90 | 0.27 | 1.15 | 0.77 |
| 60 | 9.36 | Cl 97% | 0.82 | 0.43 | 0.78 | 0.68 |
| 61 | 9.41 | Cl 88% | 0.80 | 0.51 | 0.81 | 0.71 |
| 62 | 9.54 | Cr 50% | 1.02 | 0.50 | 1.01 | 0.84 |
| 63 | 9.68 | Cr 55% | 1.03 | 0.41 | 0.81 | 0.75 |
| 64 | 9.87 | Cr 53% | 1.08 | 0.28 | 0.51 | 0.62 |
| 65 | 10.03 | Cr 49% | 0.73 | 0.36 | 0.84 | 0.64 |
| 66 | 10.55 | Cr 61% | 0.47 | 0.37 | 0.71 | 0.52 |
| 67 | 10.59 | Cr 63% | 0.71 | 0.48 | 0.33 | 0.51 |
| 68 | 10.60 | Cr 53% | 0.49 | 0.38 | 0.88 | 0.58 |
| 69 | 10.87 | Cr 60% | 0.84 | 0.29 | 0.39 | 0.51 |
| 70 | 11.01 | Cr 56% | 0.61 | 0.37 | 0.53 | 0.50 |
| 71 | 11.26 | Cr 63% | 0.69 | 0.24 | 0.61 | 0.51 |
| 72 | 11.39 | Cr 55% | 0.46 | 0.34 | 0.63 | 0.48 |
| 73 | 11.48 | Cr 59% | 0.48 | 0.34 | 0.86 | 0.56 |
| 74 | 11.65 | Cr 57% | 0.71 | 0.15 | 0.68 | 0.52 |
| 75 | 15.54 | O 87% | 0.64 | 0.25 | 0.33 | 0.41 |
| 76 | 17.89 | O 78% | 0.44 | 0.11 | 0.23 | 0.26 |
| 77 | 18.10 | O 79% | 0.95 | 0.55 | 0.37 | 0.62 |
| 78 | 19.45 | O 87% | 0.62 | 0.65 | 0.17 | 0.48 |

Over the whole mesh, with the branches numbered by frequency at each wave vector:

| Branch | Range (THz) | Mean γ | Its standard deviation | Heat capacity at 300 K (k) | Mostly |
| --- | --- | --- | --- | --- | --- |
| 1 | 0.24 to 1.74 | 1.18 | 0.75 | 0.997 | Cl 64% |
| 2 | 0.30 to 1.98 | 1.54 | 0.72 | 0.996 | Cl 65% |
| 3 | 0.50 to 2.04 | 1.58 | 0.68 | 0.995 | Cl 64% |
| 4 | 1.00 to 2.21 | 1.60 | 0.61 | 0.993 | Cl 60% |
| 5 | 1.15 to 2.39 | 1.38 | 0.47 | 0.992 | Cl 60% |
| 6 | 1.56 to 2.53 | 1.47 | 0.37 | 0.990 | Cl 58% |
| 7 | 1.78 to 2.68 | 1.45 | 0.42 | 0.989 | Cl 56% |
| 8 | 2.03 to 2.82 | 1.42 | 0.38 | 0.987 | Cl 46% |
| 9 | 2.36 to 3.06 | 1.24 | 0.37 | 0.985 | Cl 49% |
| 10 | 2.63 to 3.11 | 1.15 | 0.32 | 0.983 | Cl 54% |
| 11 | 2.71 to 3.20 | 1.11 | 0.31 | 0.981 | Cl 63% |
| 12 | 2.92 to 3.32 | 0.93 | 0.19 | 0.979 | Cl 78% |
| 13 | 3.08 to 3.42 | 1.05 | 0.16 | 0.978 | Cl 77% |
| 14 | 3.21 to 3.60 | 1.02 | 0.16 | 0.976 | Cl 80% |
| 15 | 3.34 to 3.67 | 1.04 | 0.16 | 0.974 | Cl 82% |
| 16 | 3.46 to 3.74 | 1.05 | 0.17 | 0.973 | Cl 80% |
| 17 | 3.54 to 3.89 | 1.02 | 0.17 | 0.972 | Cl 81% |
| 18 | 3.61 to 3.97 | 0.97 | 0.12 | 0.970 | Cl 79% |
| 19 | 3.73 to 4.07 | 0.96 | 0.16 | 0.968 | Cl 77% |
| 20 | 3.84 to 4.15 | 0.92 | 0.17 | 0.966 | Cl 73% |
| 21 | 3.92 to 4.23 | 0.95 | 0.17 | 0.965 | Cl 70% |
| 22 | 4.01 to 4.37 | 0.91 | 0.17 | 0.963 | Cl 66% |
| 23 | 4.16 to 4.56 | 0.94 | 0.18 | 0.961 | Cl 71% |
| 24 | 4.24 to 4.59 | 0.95 | 0.19 | 0.960 | Cl 77% |
| 25 | 4.28 to 4.79 | 0.99 | 0.20 | 0.958 | Cl 74% |
| 26 | 4.42 to 4.89 | 1.12 | 0.23 | 0.956 | Cl 67% |
| 27 | 4.51 to 4.92 | 1.07 | 0.30 | 0.954 | Cl 62% |
| 28 | 4.58 to 5.10 | 1.19 | 0.35 | 0.952 | Cl 56% |
| 29 | 4.68 to 5.22 | 1.04 | 0.32 | 0.949 | Cl 61% |
| 30 | 4.90 to 5.39 | 0.80 | 0.23 | 0.945 | Cl 70% |
| 31 | 5.00 to 5.45 | 0.70 | 0.15 | 0.942 | Cl 73% |
| 32 | 5.10 to 5.63 | 0.58 | 0.17 | 0.939 | Cl 69% |
| 33 | 5.21 to 5.76 | 0.64 | 0.23 | 0.936 | Cl 69% |
| 34 | 5.47 to 5.97 | 0.74 | 0.29 | 0.934 | Cl 64% |
| 35 | 5.58 to 6.06 | 0.62 | 0.32 | 0.931 | Cl 61% |
| 36 | 5.67 to 6.14 | 0.55 | 0.33 | 0.928 | Cl 59% |
| 37 | 5.91 to 6.17 | 0.68 | 0.37 | 0.925 | Cl 55% |
| 38 | 6.07 to 6.31 | 1.02 | 0.32 | 0.922 | Cl 58% |
| 39 | 6.23 to 6.45 | 1.03 | 0.26 | 0.919 | Cl 67% |
| 40 | 6.35 to 6.57 | 1.11 | 0.31 | 0.916 | Cl 71% |
| 41 | 6.54 to 6.86 | 1.07 | 0.22 | 0.909 | Cl 66% |
| 42 | 6.74 to 6.98 | 1.26 | 0.24 | 0.905 | Cl 41% |
| 43 | 7.11 to 7.38 | 1.37 | 0.14 | 0.896 | Cl 39% |
| 44 | 7.36 to 7.49 | 0.71 | 0.17 | 0.890 | Cl 86% |
| 45 | 7.44 to 7.60 | 0.81 | 0.16 | 0.887 | Cl 75% |
| 46 | 7.50 to 7.66 | 0.79 | 0.13 | 0.886 | Cl 75% |
| 47 | 7.54 to 7.70 | 0.69 | 0.09 | 0.884 | Cl 87% |
| 48 | 7.58 to 7.81 | 0.71 | 0.05 | 0.883 | Cl 90% |
| 49 | 7.66 to 7.85 | 0.88 | 0.13 | 0.881 | Cl 81% |
| 50 | 7.77 to 7.91 | 0.79 | 0.09 | 0.879 | Cl 85% |
| 51 | 7.84 to 8.10 | 0.85 | 0.13 | 0.876 | Cl 86% |
| 52 | 8.00 to 8.16 | 0.80 | 0.10 | 0.872 | Cl 89% |
| 53 | 8.06 to 8.25 | 0.84 | 0.13 | 0.870 | Cl 87% |
| 54 | 8.11 to 8.31 | 0.81 | 0.13 | 0.868 | Cl 88% |
| 55 | 8.30 to 8.51 | 0.90 | 0.07 | 0.863 | Cl 74% |
| 56 | 8.69 to 8.88 | 0.86 | 0.08 | 0.850 | Cl 50% |
| 57 | 8.90 to 9.01 | 0.42 | 0.03 | 0.845 | Cl 99% |
| 58 | 8.96 to 9.11 | 0.49 | 0.02 | 0.843 | Cl 98% |
| 59 | 9.20 to 9.25 | 0.75 | 0.02 | 0.837 | Cl 58% |
| 60 | 9.24 to 9.37 | 0.67 | 0.03 | 0.834 | Cl 91% |
| 61 | 9.31 to 9.43 | 0.70 | 0.03 | 0.833 | Cl 89% |
| 62 | 9.47 to 9.67 | 0.76 | 0.05 | 0.826 | Cr 48% |
| 63 | 9.68 to 9.86 | 0.72 | 0.06 | 0.819 | Cr 51% |
| 64 | 9.89 to 10.11 | 0.62 | 0.03 | 0.812 | Cr 52% |
| 65 | 10.01 to 10.35 | 0.60 | 0.03 | 0.807 | Cr 53% |
| 66 | 10.17 to 10.53 | 0.58 | 0.04 | 0.800 | Cr 55% |
| 67 | 10.41 to 10.67 | 0.57 | 0.05 | 0.793 | Cr 61% |
| 68 | 10.56 to 10.95 | 0.50 | 0.02 | 0.785 | Cr 60% |
| 69 | 10.65 to 11.08 | 0.51 | 0.04 | 0.780 | Cr 59% |
| 70 | 10.80 to 11.25 | 0.50 | 0.03 | 0.777 | Cr 60% |
| 71 | 10.92 to 11.38 | 0.50 | 0.04 | 0.771 | Cr 59% |
| 72 | 11.03 to 11.46 | 0.51 | 0.03 | 0.767 | Cr 59% |
| 73 | 11.34 to 11.68 | 0.51 | 0.03 | 0.760 | Cr 58% |
| 74 | 11.42 to 12.07 | 0.52 | 0.01 | 0.753 | Cr 59% |
| 75 | 15.49 to 15.60 | 0.41 | 0.00 | 0.612 | O 87% |
| 76 | 17.76 to 18.09 | 0.29 | 0.05 | 0.526 | O 78% |
| 77 | 18.11 to 18.88 | 0.57 | 0.04 | 0.502 | O 80% |
| 78 | 19.00 to 19.47 | 0.50 | 0.01 | 0.478 | O 86% |

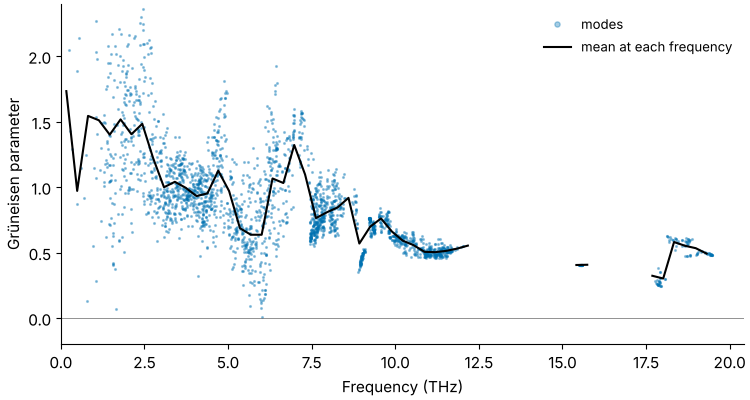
The volume Grüneisen parameters of 2,500 modes of S83 picked at random from the mesh, of which 19 lie outside the plot. A positive one softens as the crystal swells. Modes with a negative one hold 0.1% of the heat capacity at 300 K.

#### Expansion to first order

Warming at a fixed cell builds up a thermal pressure, positive in compression, whose slope with temperature is Σ c·γᵢ/V over the modes, where c is a mode's heat capacity. Letting the cell yield turns that into α = S·Σ c·γ/V. At 300 K, Cv = 2.6597 k per atom and V = 20.572 Å³ per atom, so Cv/V = 1.7850 MPa/K.

| Direction | γ, weighted by heat capacity | Thermal pressure's slope (MPa/K) | α (10⁻⁶/K) |
| --- | --- | --- | --- |
| xx | 0.938 | 1.675 | 14.03 |
| yy | 0.879 | 1.570 | 48.60 |
| zz | 0.876 | 1.563 | 4.57 |
| yz | −0.030 | −0.053 | −25.73 |
| xz | 0.090 | 0.160 | 12.00 |
| xy | 0.163 | 0.290 | 139.29 |

The first three add up to a volume coefficient of 67.2×10⁻⁶/K, and the shears are engineering strains. The tensor's principal values are −43.8, 7.5, 103.5×10⁻⁶/K. Zero-point motion alone swells the static cell by 0.88% in volume. The heat capacity at constant pressure adds T·V·α·C·α, which is 0.0673 k per atom at 300 K.

| T (K) | γ = αBV/Cv | α along a (10⁻⁶/K) | along b | along c | α volume | Volume over the static one (%) | Cp (J/(K mol of atoms)) |
| --- | --- | --- | --- | --- | --- | --- | --- |
| 30 | 2.098 | 1.17 | 4.08 | −1.08 | 12.57 | 0.889 | 2.011 |
| 40 | 1.857 | 2.20 | 5.84 | −1.15 | 19.24 | 0.905 | 3.483 |
| 50 | 1.682 | 3.31 | 7.41 | −0.94 | 25.34 | 0.927 | 5.069 |
| 75 | 1.413 | 6.00 | 10.82 | 0.20 | 37.62 | 1.006 | 8.983 |
| 100 | 1.268 | 8.17 | 13.47 | 1.55 | 46.35 | 1.112 | 12.354 |
| 125 | 1.184 | 9.80 | 15.42 | 2.71 | 52.49 | 1.236 | 15.021 |
| 150 | 1.131 | 11.00 | 16.84 | 3.63 | 56.84 | 1.373 | 17.067 |
| 200 | 1.070 | 12.56 | 18.70 | 4.87 | 62.28 | 1.672 | 19.845 |
| 250 | 1.038 | 13.48 | 19.80 | 5.61 | 65.34 | 1.992 | 21.554 |
| 300 | 1.018 | 14.04 | 20.49 | 6.07 | 67.20 | 2.324 | 22.674 |
| 350 | 1.006 | 14.42 | 20.96 | 6.37 | 68.40 | 2.663 | 23.453 |

Under 30 K the mesh is too coarse for the few modes that count. By 400 K the strain from warming has passed 1.7% in the mean or 3% in one direction, and a theory of first order gives no value.

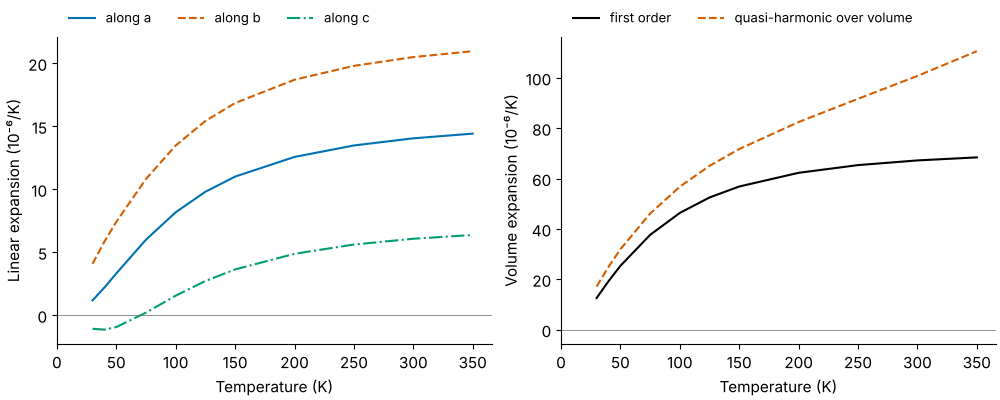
The coefficients of thermal expansion of S83, along the conventional cell's axes to first order (left) and of its volume (right). The first-order curves end before the strain from warming passes 1.7% in the mean or 3% in one direction. The quasi-harmonic curve ends where its least free energy leaves the volumes in the fit, or at 1,000 K.

#### The quasi-harmonic approximation over volume

At each of these volumes the cell's shape and the atoms were relaxed in the static potential, and the phonons were calculated again. Energies are in meV per atom, the static one being measured from the static minimum.

| Change (%) | Volume (Å³/atom) | Static energy | Static pressure (GPa) | Lowest mode (THz) | Mean (THz) | Phonons' free energy at 0 K | 300 K | 600 K | 900 K | In the fit |
| --- | --- | --- | --- | --- | --- | --- | --- | --- | --- | --- |
| −3.5 | 19.852 | 2.36 | 1.102 | 0.27 | 7.105 | 44.08 | 2.91 | −109.51 | −260.83 | yes |
| −2.0 | 20.161 | 0.74 | 0.591 | 0.26 | 7.024 | 43.57 | 1.69 | −111.79 | −264.21 | yes |
| −1.0 | 20.366 | 0.18 | 0.283 | 0.25 | 6.972 | 43.25 | 0.90 | −113.29 | −266.44 | yes |
| 0.0 | 20.572 | 0.00 | 0.000 | 0.24 | 6.923 | 42.94 | 0.09 | −114.82 | −268.70 | yes |
| 1.0 | 20.778 | 0.17 | −0.258 | 0.23 | 6.874 | 42.65 | −0.72 | −116.37 | −271.00 | yes |
| 2.0 | 20.983 | 0.65 | −0.492 | 0.21 | 6.828 | 42.36 | −1.55 | −117.95 | −273.36 | yes |
| 3.5 | 21.292 | 1.90 | −0.791 | 0.13 | 6.763 | 41.95 | −2.88 | −120.52 | −277.18 | yes |
| 5.0 | 21.601 | 3.51 | −0.868 | 0.17 | 6.739 | 41.80 | −3.26 | −121.26 | −278.29 | no |
| 7.0 | 22.012 | 6.10 | −1.141 | 0.06 | 6.677 | 41.42 | −4.30 | −123.25 | −281.24 | no |
| 9.5 | 22.526 | 10.21 | −1.402 | 0.06i | 6.617 | 41.05 | −5.40 | −125.34 | −284.34 | no |

Modes that are imaginary or under 0.1 THz are left out of the sums, and take their entropy with them. So the fit uses the longest run of volumes round the static one in which a real lowest mode keeps a third of its frequency, the share that is left out changes by under 0.05%, the cell relaxed, and the results lie on smooth curves.

The static energy is fitted by a third-order Birch–Murnaghan curve, which gives the calculated pressures within 0.01 GPa, and the phonons' free energy by a parabola, which misses it at 300 K by at most 0.026 meV per atom. Their sum F is least at the equilibrium volume. There B = V·∂²F/∂V², α = (∂s/∂V)/B with s the entropy, and Cp = Cv + T·V·B·α².

| T (K) | Volume (Å³/atom) | B (GPa) | α volume (10⁻⁶/K) | The same to first order | Cp (J/(K mol of atoms)) |
| --- | --- | --- | --- | --- | --- |
| 0 | 20.7542 | 25.9 | 0.0 | 0.0 | 0.000 |
| 50 | 20.7682 | 25.5 | 31.9 | 25.3 | 5.159 |
| 75 | 20.7887 | 25.0 | 46.1 | 37.6 | 9.084 |
| 100 | 20.8157 | 24.6 | 56.8 | 46.3 | 12.462 |
| 125 | 20.8474 | 24.1 | 65.0 | 52.5 | 15.133 |
| 150 | 20.8831 | 23.5 | 71.7 | 56.8 | 17.186 |
| 200 | 20.9641 | 22.4 | 82.4 | 62.3 | 19.993 |
| 250 | 21.0555 | 21.2 | 91.7 | 65.3 | 21.757 |
| 300 | 21.1570 | 20.0 | 100.7 | 67.2 | 22.966 |
| 350 | 21.2690 | 18.7 | 110.6 | 68.4 | 23.876 |

By 400 K the least free energy has left the volumes in the fit, and no value is given.

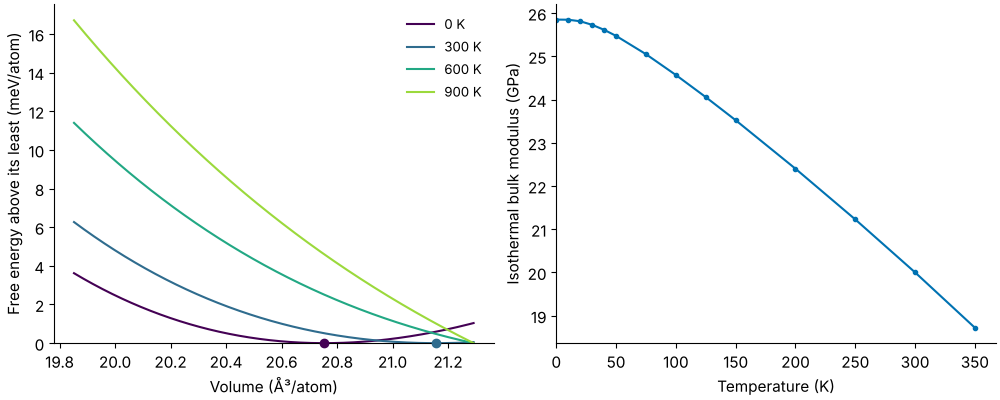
The fitted quasi-harmonic free energy of S83 against volume, each curve measured from its own lowest value, with a dot on each minimum that lies inside the range (left). The bulk modulus is the curvature at the minimum (right).

#### Error bars

The first-order calculation was repeated with a supercell of 156 atoms, a mesh of 8×8×4 and strains of ±1.0%. Its lowest mode is 0.33 THz. At 300 K the two runs give the following.

| Run | α along a (10⁻⁶/K) | along b | along c | α volume | γ = αBV/Cv | Static B (GPa) | Cp (J/(K mol of atoms)) | Entropy (J/(K mol of atoms)) |
| --- | --- | --- | --- | --- | --- | --- | --- | --- |
| Main | 14.04 | 20.49 | 6.07 | 67.20 | 1.02 | 27.05 | 22.67 | 28.06 |
| Repeated | 13.93 | 20.42 | 6.04 | 67.14 | 1.02 | 27.05 | 22.67 | 28.06 |

The fit over volume was repeated without an outer volume.

| Fit | B (GPa) | α volume (10⁻⁶/K) |
| --- | --- | --- |
| All volumes | 20.00 | 100.75 |
| Without the smallest | 19.01 | 108.18 |

| Value | Source | Arithmetic | Change |
| --- | --- | --- | --- |
| Volume expansion, first order (10⁻⁶/K) | supercell, mesh and strain | 67.14 − 67.20 | −0.06 |
| Volume expansion, first order (10⁻⁶/K) | the two theories | 100.75 − 67.20 | 33.55 |
| Volume expansion, quasi-harmonic over volume (10⁻⁶/K) | the two theories | 67.20 − 100.75 | −33.55 |
| Volume expansion, quasi-harmonic over volume (10⁻⁶/K) | the fit's range | 108.18 − 100.75 | 7.43 |
| Grüneisen parameter, αBV/Cv | supercell, mesh and strain | 1.02 − 1.02 | 0.00 |
| Grüneisen parameter, αBV/Cv | the two theories | 33.55 × 0.0152, which is BV/Cv in 10⁶ K | 0.51 |
| Cp (J/(K mol of atoms)) | supercell, mesh and strain | 22.67 − 22.67 | 0.00 |
| Cp (J/(K mol of atoms)) | the expansion's bar | 2 × 33.55/154.75 × 0.56, which is Cp − Cv; 154.75 is the sum of the principal expansions without their signs | 0.24 |
| Vibrational entropy (J/(K mol of atoms)) | supercell, mesh and strain | 28.06 − 28.06 | 0.00 |
| Static bulk modulus (GPa) | supercell, mesh and strain | 27.05 − 27.05 | 0.00 |
| Bulk modulus, quasi-harmonic over volume (GPa) | the fit's range | 19.01 − 20.00 | −0.99 |

A value's bar is the root of the sum of the squares of its changes, and at least one in the last place that is printed.

### The polymorph's values

| At 300 K | Value | Error bar | The bar covers |
| --- | --- | --- | --- |
| Volume expansion, first order (10⁻⁶/K) | 67.2 | ±33.6 | supercell, mesh and strain; the two theories |
| Volume expansion, quasi-harmonic over volume (10⁻⁶/K) | 100.7 | ±34.4 | the two theories; the fit's range |
| Grüneisen parameter, αBV/Cv | 1.02 | ±0.51 | supercell, mesh and strain; the two theories |
| Cp (J/(K mol of atoms)) | 22.67 | ±0.24 | supercell, mesh and strain; the expansion's bar |
| Vibrational entropy (J/(K mol of atoms)) | 28.06 | ±0.01 | supercell, mesh and strain |
| Static bulk modulus (GPa) | 27.1 | ±0.1 | supercell, mesh and strain |
| Bulk modulus, quasi-harmonic over volume (GPa) | 20.0 | ±1.0 | the fit's range |
| Cp (J/(g K)) | 0.616 | ±0.007 | supercell, mesh and strain; the expansion's bar |
| Debye temperature of the hot limit, from the mean square frequency (K) | 490 | not calculated | nothing |

The linear expansion of S83 at 300 K, to first order and in 10⁻⁶/K, is:

| Run | Along a | Along b | Along c | Least principal value | Middle | Greatest |
| --- | --- | --- | --- | --- | --- | --- |
| Main | 14.0 | 20.5 | 6.1 | −43.8 | 7.5 | 103.5 |
| Repeated with other settings | 13.9 | 20.4 | 6.0 | −44.0 | 7.6 | 103.6 |

As a test, six supercells were drawn from the harmonic phonons' own distribution of displacements, with zero-point motion. This is the rms force that the harmonic constants miss in them, as a share of the whole, at the first of 100, 300 and 600 K where it passes 40%. A large share need not shift an element's mean frequency much.

| T (K) | All atoms of S83 | O | Na | Cl | Cr |
| --- | --- | --- | --- | --- | --- |
| 300 | 23% | 21% | 43% | 23% | 22% |

No bar covers anharmonicity beyond the quasi-harmonic level or the functional's error. With the force constants interpolated between the supercell's own wave vectors, S83 has imaginary modes down to 0.08i THz, which are left out of any sum that meets them. At q = (0, 1/8, 0) in the conventional cell's reciprocal axes, interpolation gives 0.08i THz, and a supercell that holds that wave vector gives 0.21 THz. So that mode is an artefact of the interpolation. The potential has no spins, so magnetic order, its heat capacity and its coupling to the lattice are left out. For Na in S83 43% of the rms force isn't harmonic at 300 K, so that element's motion is rough from there. No separate long-range electric term is added to the phonons, so the splitting of longitudinal from transverse optical modes is missing at Γ and rough near it. Values above room temperature assume that the phase survives.

The route over volume fits a parabola to the phonons' free energy and entropy. On the same volumes, other polynomials give:

| T (K) | Fit | Volume expansion (10⁻⁶/K) | Bulk modulus (GPa) |
| --- | --- | --- | --- |
| 300 | Parabola, as above | 100.7 | 20.0 |
| 300 | Cubic | 123.0 | 17.1 |
| 300 | Quartic | 133.4 | 15.9 |

So these quasi-harmonic values hang on the fit's order, which no bar covers. The higher orders also follow the noise more, so they don't replace the parabola's.

## Thermal conductivity of the lattice of polymorph S83

The phonons here are calculated in the learned interatomic potential that was used for the structure search.

Phonons carry heat in two ways. Each mode travels as a particle until it is scattered, which gives κ = Σ c·v·v·τ/V from its heat capacity c, group velocity v and lifetime τ. Where branches lie closer together than their widths, heat also passes between them like a wave. That second part, the coherence, comes from the terms of the Green–Kubo formula that join two different branches at one wave vector, each weighted by a Lorentzian of their difference in frequency with the sum of their widths. It is negligible in simple crystals, but its share grows with temperature, and it can dominate in large or soft cells. Both need the modes' widths, and so the cubic part of the energy.

### Polymorph S83

The structure (26 atoms in the primitive cell) is at rest in the potential, and its harmonic constants come from a supercell of 260 atoms.

#### How anharmonic it is

Six supercells were drawn at each temperature from the harmonic phonons' own distribution of displacements, with zero-point motion and without modes under 0.3 THz. The measure is the rms of the force that the harmonic constants miss, over the rms of the whole force. Perturbation theory is taken here to be rough where that passes 0.4.

| T (K) | All atoms | O | Na | Cl | Cr |
| --- | --- | --- | --- | --- | --- |
| 100 | 0.175 | 0.193 | 0.277 | 0.167 | 0.169 |
| 300 | 0.227 | 0.208 | 0.430 | 0.230 | 0.215 |
| 600 | 0.326 | 0.318 | 0.615 | 0.321 | 0.286 |

#### Third-order force constants

Each atom of the primitive cell was moved by ±0.03 Å along each axis, together with each atom within 5.80 Å of it, in a supercell of 156 atoms. That took 36,000 supercells. From the force F on a third atom, Φ = −[F(+,+) − F(+,−) − F(−,+) + F(−,−)]/(4h²), where h is the step. The constants were kept for the 18,416 ordered sets of three atoms, the first in the primitive cell, that all lie within that range of one another. They should not depend on the order of the three, and averaging over the orders changed them by 0.51%. They should also sum to zero over any one atom, since moving the whole crystal costs nothing. The cut-off breaks that rule slightly, and restoring it changed them by 0.81%.

#### Widths

A mode decays into two others, or merges with one, at a rate given by the golden rule, and its width is that rate over 2π. The sum runs over a mesh of 216 wave vectors, of which 109 are distinct, with tetrahedra for the conservation of energy. Natural isotopes add a width that doesn't depend on temperature. Widths here are full widths in THz, and a lifetime is τ = 1/(2π × width). These are the optical modes at Γ. The rule fails for a mode that is wider than its frequency, and overstates the isotopes' width in a flat branch. No separate long-range electric term is added to the phonons, so the splitting of longitudinal from transverse optical modes is missing at Γ and rough near it.

| Mode | THz | Width at 100 K | 300 K | 600 K | From isotopes | Lifetime at 300 K (ps) |
| --- | --- | --- | --- | --- | --- | --- |
| 4 | 1.34 | 0.0117 | 0.0430 | 0.0879 | 0.0001 | 3.69 |
| 5 | 1.37 | 0.0045 | 0.0175 | 0.0361 | 0.0001 | 9.06 |
| 6 | 1.62 | 0.0046 | 0.0178 | 0.0368 | 0.0001 | 8.86 |
| 7 | 1.65 | 0.0274 | 0.0983 | 0.2005 | 0.0001 | 1.62 |
| 8 | 2.50 | 0.0564 | 0.2049 | 0.4190 | 0.0002 | 0.776 |
| 9 | 2.70 | 0.0431 | 0.1537 | 0.3135 | 0.0002 | 1.03 |
| 10 | 2.89 | 0.0173 | 0.0646 | 0.1325 | 0.0011 | 2.42 |
| 11 | 3.05 | 0.0577 | 0.1999 | 0.4070 | 0.0023 | 0.787 |
| 12 | 3.06 | 0.0187 | 0.0673 | 0.1376 | 0.0015 | 2.32 |
| 13 | 3.12 | 0.0126 | 0.0494 | 0.1021 | 0.0016 | 3.12 |
| 14 | 3.29 | 0.0614 | 0.2064 | 0.4201 | 0.0024 | 0.762 |
| 15 | 3.33 | 0.0153 | 0.0556 | 0.1141 | 0.0020 | 2.76 |
| 16 | 3.58 | 0.0233 | 0.0820 | 0.1675 | 0.0051 | 1.83 |
| 17 | 3.62 | 0.0324 | 0.1070 | 0.2170 | 0.0076 | 1.39 |
| 18 | 3.76 | 0.0221 | 0.0774 | 0.1579 | 0.0050 | 1.93 |
| 19 | 3.80 | 0.0098 | 0.0361 | 0.0743 | 0.0032 | 4.04 |
| 20 | 4.06 | 0.0403 | 0.1281 | 0.2583 | 0.0043 | 1.20 |
| 21 | 4.11 | 0.0370 | 0.1199 | 0.2425 | 0.0039 | 1.29 |
| 22 | 4.15 | 0.0863 | 0.2632 | 0.5285 | 0.0041 | 0.595 |
| 23 | 4.57 | 0.0581 | 0.1987 | 0.4045 | 0.0030 | 0.789 |
| 24 | 4.59 | 0.0219 | 0.0777 | 0.1589 | 0.0043 | 1.94 |
| 25 | 4.82 | 0.0375 | 0.1224 | 0.2478 | 0.0040 | 1.26 |
| 26 | 4.84 | 0.0264 | 0.0883 | 0.1794 | 0.0035 | 1.73 |
| 27 | 4.88 | 0.1052 | 0.3335 | 0.6731 | 0.0007 | 0.476 |
| 28 | 5.13 | 0.0130 | 0.0472 | 0.0970 | 0.0032 | 3.16 |
| 29 | 5.18 | 0.0228 | 0.0732 | 0.1482 | 0.0011 | 2.14 |
| 30 | 5.21 | 0.0278 | 0.0931 | 0.1893 | 0.0031 | 1.65 |
| 31 | 5.25 | 0.0379 | 0.1180 | 0.2377 | 0.0027 | 1.32 |
| 32 | 5.39 | 0.0149 | 0.0514 | 0.1050 | 0.0036 | 2.89 |
| 33 | 5.62 | 0.0144 | 0.0495 | 0.1011 | 0.0042 | 2.97 |
| 34 | 5.66 | 0.0204 | 0.0659 | 0.1335 | 0.0056 | 2.23 |
| 35 | 6.04 | 0.0233 | 0.0727 | 0.1467 | 0.0043 | 2.07 |
| 36 | 6.14 | 0.0558 | 0.1647 | 0.3299 | 0.0044 | 0.941 |
| 37 | 6.16 | 0.0925 | 0.2690 | 0.5378 | 0.0029 | 0.585 |
| 38 | 6.24 | 0.0344 | 0.0987 | 0.1969 | 0.0024 | 1.57 |
| 39 | 6.29 | 0.0407 | 0.1193 | 0.2388 | 0.0053 | 1.28 |
| 40 | 6.47 | 0.0515 | 0.1539 | 0.3088 | 0.0125 | 0.957 |
| 41 | 6.64 | 0.0453 | 0.1342 | 0.2698 | 0.0182 | 1.04 |
| 42 | 6.75 | 0.0291 | 0.0894 | 0.1806 | 0.0094 | 1.61 |
| 43 | 7.12 | 0.1495 | 0.4018 | 0.7965 | 0.0003 | 0.396 |
| 44 | 7.36 | 0.0407 | 0.1197 | 0.2403 | 0.0014 | 1.31 |
| 45 | 7.43 | 0.0773 | 0.2196 | 0.4444 | 0.0062 | 0.705 |
| 46 | 7.55 | 0.0231 | 0.0708 | 0.1428 | 0.0176 | 1.80 |
| 47 | 7.60 | 0.0316 | 0.0924 | 0.1855 | 0.0374 | 1.23 |
| 48 | 7.62 | 0.0369 | 0.1053 | 0.2104 | 0.0603 | 0.961 |
| 49 | 7.76 | 0.0462 | 0.1332 | 0.2681 | 0.0293 | 0.979 |
| 50 | 7.83 | 0.0261 | 0.0766 | 0.1541 | 0.0988 | 0.907 |
| 51 | 7.99 | 0.0480 | 0.1300 | 0.2586 | 0.0052 | 1.18 |
| 52 | 8.02 | 0.0261 | 0.0728 | 0.1451 | 0.0065 | 2.01 |
| 53 | 8.07 | 0.0264 | 0.0753 | 0.1506 | 0.0343 | 1.45 |
| 54 | 8.12 | 0.0461 | 0.1247 | 0.2474 | 0.0280 | 1.04 |
| 55 | 8.32 | 0.0637 | 0.2050 | 0.4305 | 0.0052 | 0.757 |
| 56 | 8.84 | 0.0564 | 0.1490 | 0.2964 | 0.0232 | 0.924 |
| 57 | 9.00 | 0.0214 | 0.0547 | 0.1077 | 0.0869 | 1.12 |
| 58 | 9.05 | 0.0250 | 0.0638 | 0.1254 | 0.0293 | 1.71 |
| 59 | 9.23 | 0.0257 | 0.0710 | 0.1412 | 0.1004 | 0.928 |
| 60 | 9.36 | 0.0594 | 0.1436 | 0.2804 | 0.1108 | 0.626 |
| 61 | 9.41 | 0.0634 | 0.1544 | 0.3016 | 0.0101 | 0.968 |
| 62 | 9.54 | 0.0364 | 0.1132 | 0.2344 | 0.0209 | 1.19 |
| 63 | 9.68 | 0.0346 | 0.0902 | 0.1783 | 0.0000 | 1.76 |
| 64 | 9.87 | 0.0270 | 0.0731 | 0.1460 | 0.0000 | 2.18 |
| 65 | 10.03 | 0.0403 | 0.1070 | 0.2143 | 0.0063 | 1.40 |
| 66 | 10.55 | 0.0421 | 0.0989 | 0.1925 | 0.0088 | 1.48 |
| 67 | 10.59 | 0.0594 | 0.1388 | 0.2711 | 0.0116 | 1.06 |
| 68 | 10.60 | 0.0383 | 0.0896 | 0.1739 | 0.0110 | 1.58 |
| 69 | 10.87 | 0.0429 | 0.1011 | 0.1972 | 0.0137 | 1.39 |
| 70 | 11.01 | 0.0431 | 0.1100 | 0.2197 | 0.0121 | 1.30 |
| 71 | 11.26 | 0.0374 | 0.0885 | 0.1731 | 0.0095 | 1.62 |
| 72 | 11.39 | 0.0456 | 0.1153 | 0.2303 | 0.0093 | 1.28 |
| 73 | 11.48 | 0.0360 | 0.0826 | 0.1598 | 0.0092 | 1.73 |
| 74 | 11.65 | 0.0446 | 0.1142 | 0.2288 | 0.0065 | 1.32 |
| 75 | 15.54 | 0.0646 | 0.1777 | 0.3582 | 0.1414 | 0.499 |
| 76 | 17.89 | 0.2046 | 0.3617 | 0.6621 | 0.0583 | 0.379 |
| 77 | 18.10 | 0.1235 | 0.2217 | 0.4075 | 0.0000 | 0.718 |
| 78 | 19.45 | 0.0680 | 0.1179 | 0.2140 | 0.0563 | 0.913 |

Over the whole mesh at 300 K, with the branches numbered by frequency and the means weighted by heat capacity:

| Branch | Mean THz | Heat capacity (kJ/(m³ K)) | Mean speed (km/s) | Mean width (THz) | Particle conductivity (mW/(m K)) |
| --- | --- | --- | --- | --- | --- |
| 1 | 1.15 | 25.4 | 1.788 | 0.0435 | 222.0 |
| 2 | 1.40 | 25.6 | 1.580 | 0.0434 | 241.2 |
| 3 | 1.58 | 25.6 | 1.581 | 0.0475 | 222.3 |
| 4 | 1.76 | 25.6 | 1.482 | 0.0605 | 154.7 |
| 5 | 1.94 | 25.6 | 1.348 | 0.0690 | 110.0 |
| 6 | 2.15 | 25.6 | 1.291 | 0.0952 | 66.6 |
| 7 | 2.30 | 25.5 | 1.128 | 0.1083 | 32.3 |
| 8 | 2.48 | 25.5 | 1.160 | 0.1204 | 54.4 |
| 9 | 2.69 | 25.4 | 0.987 | 0.1274 | 31.5 |
| 10 | 2.84 | 25.4 | 0.975 | 0.1126 | 24.1 |
| 11 | 3.00 | 25.3 | 0.934 | 0.0981 | 19.6 |
| 12 | 3.15 | 25.3 | 0.689 | 0.0821 | 12.6 |
| 13 | 3.25 | 25.2 | 0.816 | 0.0842 | 21.7 |
| 14 | 3.40 | 25.2 | 0.676 | 0.0868 | 10.8 |
| 15 | 3.49 | 25.2 | 0.694 | 0.0812 | 13.0 |
| 16 | 3.59 | 25.1 | 0.492 | 0.1144 | 5.2 |
| 17 | 3.68 | 25.1 | 0.461 | 0.1112 | 4.2 |
| 18 | 3.78 | 25.0 | 0.688 | 0.0842 | 11.1 |
| 19 | 3.89 | 25.0 | 0.658 | 0.0897 | 14.1 |
| 20 | 4.01 | 24.9 | 0.762 | 0.1169 | 21.9 |
| 21 | 4.10 | 24.9 | 0.691 | 0.1264 | 14.7 |
| 22 | 4.19 | 24.9 | 0.788 | 0.1316 | 12.3 |
| 23 | 4.33 | 24.8 | 0.617 | 0.1143 | 8.3 |
| 24 | 4.41 | 24.8 | 0.465 | 0.1055 | 3.8 |
| 25 | 4.49 | 24.7 | 0.635 | 0.1161 | 6.8 |
| 26 | 4.59 | 24.7 | 0.692 | 0.1705 | 7.0 |
| 27 | 4.71 | 24.6 | 0.761 | 0.1728 | 8.9 |
| 28 | 4.83 | 24.6 | 0.861 | 0.2315 | 8.7 |
| 29 | 4.98 | 24.5 | 0.813 | 0.1903 | 8.1 |
| 30 | 5.15 | 24.4 | 0.704 | 0.1231 | 8.4 |
| 31 | 5.30 | 24.3 | 0.850 | 0.0868 | 31.1 |
| 32 | 5.44 | 24.2 | 0.649 | 0.0824 | 8.6 |
| 33 | 5.59 | 24.2 | 0.623 | 0.0997 | 6.6 |
| 34 | 5.69 | 24.1 | 0.680 | 0.1190 | 7.8 |
| 35 | 5.82 | 24.0 | 0.618 | 0.1260 | 6.4 |
| 36 | 5.95 | 23.9 | 0.687 | 0.1061 | 10.7 |
| 37 | 6.06 | 23.9 | 0.503 | 0.1341 | 3.4 |
| 38 | 6.21 | 23.8 | 0.424 | 0.1434 | 2.1 |
| 39 | 6.34 | 23.7 | 0.422 | 0.1536 | 1.9 |
| 40 | 6.46 | 23.6 | 0.360 | 0.1482 | 1.4 |
| 41 | 6.71 | 23.5 | 0.384 | 0.1678 | 1.4 |
| 42 | 6.89 | 23.3 | 0.257 | 0.1512 | 0.8 |
| 43 | 7.20 | 23.1 | 0.259 | 0.3118 | 0.4 |
| 44 | 7.45 | 23.0 | 0.124 | 0.2302 | 0.2 |
| 45 | 7.53 | 22.9 | 0.188 | 0.1792 | 0.3 |
| 46 | 7.58 | 22.9 | 0.228 | 0.1793 | 0.4 |
| 47 | 7.63 | 22.8 | 0.223 | 0.1557 | 0.5 |
| 48 | 7.69 | 22.8 | 0.265 | 0.1497 | 0.7 |
| 49 | 7.77 | 22.7 | 0.261 | 0.1508 | 0.7 |
| 50 | 7.84 | 22.7 | 0.181 | 0.1512 | 0.3 |
| 51 | 7.94 | 22.6 | 0.313 | 0.1431 | 1.0 |
| 52 | 8.08 | 22.5 | 0.253 | 0.1476 | 0.7 |
| 53 | 8.15 | 22.4 | 0.262 | 0.1505 | 0.6 |
| 54 | 8.22 | 22.4 | 0.284 | 0.1418 | 0.8 |
| 55 | 8.39 | 22.3 | 0.251 | 0.1737 | 0.6 |
| 56 | 8.79 | 21.9 | 0.251 | 0.1569 | 0.7 |
| 57 | 8.96 | 21.8 | 0.104 | 0.1426 | 0.1 |
| 58 | 9.04 | 21.8 | 0.151 | 0.1163 | 0.3 |
| 59 | 9.23 | 21.6 | 0.070 | 0.1672 | 0.0 |
| 60 | 9.32 | 21.5 | 0.145 | 0.1913 | 0.2 |
| 61 | 9.35 | 21.5 | 0.117 | 0.2204 | 0.1 |
| 62 | 9.56 | 21.3 | 0.237 | 0.1504 | 0.6 |
| 63 | 9.78 | 21.1 | 0.310 | 0.1130 | 1.3 |
| 64 | 9.98 | 21.0 | 0.437 | 0.0930 | 2.9 |
| 65 | 10.14 | 20.8 | 0.490 | 0.0917 | 3.9 |
| 66 | 10.33 | 20.7 | 0.523 | 0.1342 | 2.9 |
| 67 | 10.54 | 20.5 | 0.394 | 0.1435 | 1.7 |
| 68 | 10.78 | 20.3 | 0.482 | 0.1179 | 2.7 |
| 69 | 10.91 | 20.1 | 0.526 | 0.1154 | 3.5 |
| 70 | 11.02 | 20.0 | 0.543 | 0.1246 | 3.3 |
| 71 | 11.18 | 19.9 | 0.561 | 0.1167 | 3.7 |
| 72 | 11.31 | 19.8 | 0.493 | 0.1234 | 2.7 |
| 73 | 11.50 | 19.6 | 0.513 | 0.1155 | 3.0 |
| 74 | 11.70 | 19.4 | 0.649 | 0.1075 | 6.1 |
| 75 | 15.54 | 15.8 | 0.114 | 0.2673 | 0.1 |
| 76 | 17.91 | 13.6 | 0.381 | 0.3181 | 0.5 |
| 77 | 18.59 | 13.0 | 0.939 | 0.2884 | 2.4 |
| 78 | 19.27 | 12.3 | 0.549 | 0.1930 | 1.2 |

The heat capacity comes to 1.78 MJ/(m³ K), and the last column to 1.51 W/(m K). The mean mode moves at 0.61 km/s and has a width of 0.13 THz, against a mean spacing between branches of 19.47/78 = 0.25 THz. Weighted by the particle conductivity, the median speed is 2.26 km/s, the median lifetime 5.3 ps and the median mean free path 13 nm.

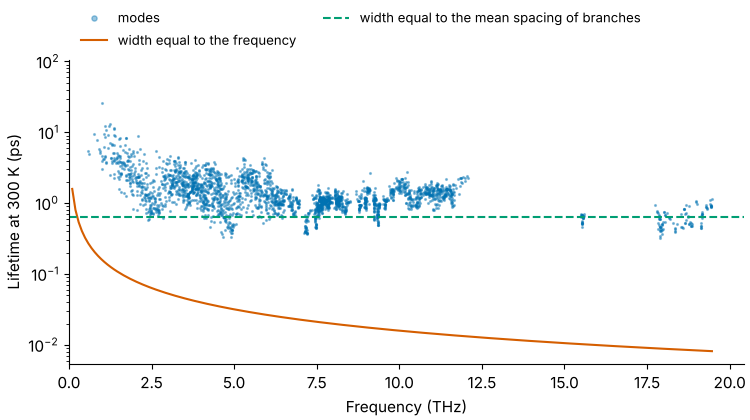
The lifetimes at 300 K of 2,500 modes of S83, picked at random from the mesh's distinct wave vectors. Modes below the dashed line overlap their neighbours, as do some above it where branches crowd. Below the solid line a mode would hardly oscillate, and none of those drawn lies there.

#### The conductivity

Conductivities are in W/(m K). x, y and z are the Cartesian axes in which the conventional cell's unit vectors are a = (1.000, 0.000, 0.000), b = (−0.196, 0.981, 0.000), c = (−0.155, −0.063, 0.986).

| T (K) | xx | yy | zz | yz | xz | xy | Mean as particles | Mean between branches | Mean in total | Width ÷ frequency, capped at 100%, mean by heat capacity |
| --- | --- | --- | --- | --- | --- | --- | --- | --- | --- | --- |
| 50 | 19.823 | 5.352 | 10.950 | 0.083 | 0.385 | −0.389 | 11.995 | 0.047 | 12.042 | 0.4% |
| 100 | 8.236 | 2.085 | 4.676 | 0.014 | 0.041 | −0.124 | 4.850 | 0.149 | 4.999 | 0.8% |
| 150 | 5.424 | 1.343 | 3.147 | 0.001 | −0.001 | −0.067 | 3.087 | 0.218 | 3.305 | 1.2% |
| 200 | 4.150 | 1.024 | 2.467 | −0.006 | −0.015 | −0.044 | 2.283 | 0.264 | 2.547 | 1.5% |
| 300 | 2.937 | 0.731 | 1.830 | −0.012 | −0.025 | −0.025 | 1.514 | 0.319 | 1.833 | 2.2% |
| 400 | 2.343 | 0.592 | 1.522 | −0.015 | −0.028 | −0.015 | 1.136 | 0.350 | 1.486 | 3.0% |
| 500 | 1.989 | 0.510 | 1.339 | −0.017 | −0.029 | −0.009 | 0.910 | 0.370 | 1.279 | 3.7% |
| 600 | 1.751 | 0.458 | 1.216 | −0.018 | −0.029 | −0.005 | 0.759 | 0.383 | 1.142 | 4.4% |
| 750 | 1.512 | 0.407 | 1.092 | −0.019 | −0.029 | −0.001 | 0.608 | 0.396 | 1.004 | 5.5% |
| 900 | 1.351 | 0.375 | 1.007 | −0.019 | −0.028 | 0.002 | 0.507 | 0.404 | 0.911 | 6.6% |

At 300 K the principal values are 0.730, 1.83 and 2.94, and the terms between branches give 17% of the mean. From 300 to 600 K the mean goes as T to the power −0.68, where particles with a classical heat capacity would give −1. The value at 50 K hangs on few modes, and is the least sure.

With the heat capacity C, the mean conductivity gives the diffusivity κ/C, which sets how fast a change of temperature spreads, and the effusivity √(κC), which sets how much heat a surface takes up.

| T (K) | κ (W/(m K)) | C (MJ/(m³ K)) | Diffusivity (mm²/s) | Effusivity (W √s/(m² K)) |
| --- | --- | --- | --- | --- |
| 100 | 5.00 | 0.988 | 5.06 | 2220 |
| 300 | 1.83 | 1.78 | 1.03 | 1810 |
| 600 | 1.14 | 1.95 | 0.586 | 1490 |

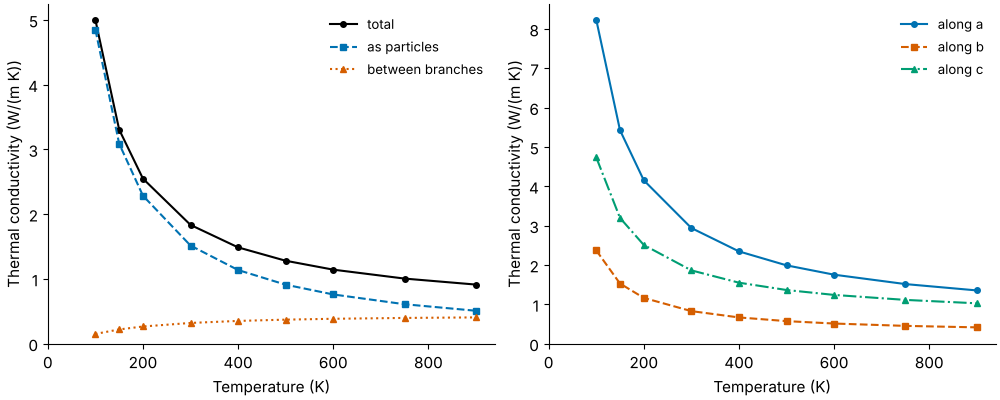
The lattice's thermal conductivity of S83, from the first run (on a mesh, with Lorentzian lines), as the mean over directions with its two parts (left), and in total along the conventional cell's axes (right).

#### Which phonons carry it

| Frequency (THz) | Particle conductivity at 300 K (mW/(m K)) |
| --- | --- |
| 0.00 to 0.97 | 304.1 |
| 0.97 to 1.95 | 628.7 |
| 1.95 to 2.92 | 216.9 |
| 2.92 to 3.89 | 111.3 |
| 3.89 to 4.87 | 102.1 |
| 4.87 to 5.84 | 75.2 |
| 5.84 to 6.81 | 23.7 |
| 6.81 to 7.79 | 3.5 |
| 7.79 to 8.76 | 4.6 |
| 8.76 to 9.74 | 1.9 |
| 9.74 to 10.71 | 13.4 |
| 10.71 to 11.68 | 20.5 |
| 11.68 to 12.66 | 3.6 |
| 12.66 to 13.63 | 0.0 |
| 13.63 to 14.60 | 0.0 |
| 14.60 to 15.58 | 0.0 |
| 15.58 to 16.55 | 0.0 |
| 16.55 to 17.52 | 0.0 |
| 17.52 to 18.50 | 1.4 |
| 18.50 to 19.47 | 2.8 |

| Mean free path up to (nm) | Share of the particle conductivity |
| --- | --- |
| 0.24 | 0.2% |
| 0.48 | 1.3% |
| 0.96 | 4.7% |
| 1.9 | 11.7% |
| 3.9 | 22.2% |
| 7.7 | 36.8% |
| 15 | 55.0% |
| 31 | 72.6% |
| 62 | 84.8% |
| 124 | 94.6% |

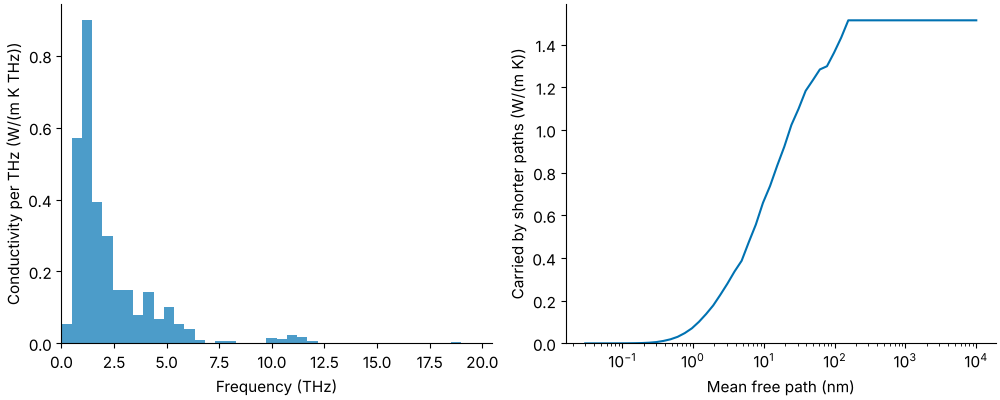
Which phonons of S83 carry the particle part of the conductivity at 300 K, by frequency (left) and accumulated over mean free path (right). Half of it comes from under 1.5 THz, and half from paths shorter than 13 nm.

Walls a distance L apart add a rate of about v/L to each mode. This is the mean conductivity with them, taking the terms between branches as unchanged, beside that of an isotopically pure crystal.

| T (K) | Large crystal | L = 10 nm | L = 30 nm | L = 100 nm | L = 1,000 nm | No isotopes |
| --- | --- | --- | --- | --- | --- | --- |
| 100 | 5.00 | 1.20 | 2.00 | 3.04 | 4.53 | 5.16 |
| 300 | 1.83 | 1.02 | 1.31 | 1.57 | 1.79 | 1.86 |
| 600 | 1.14 | 0.835 | 0.965 | 1.06 | 1.13 | 1.15 |

#### Convergence

At 300 K, as means over directions in W/(m K):

| Run | Wave vectors | Range of the constants (Å) | As particles | Between branches | Total |
| --- | --- | --- | --- | --- | --- |
| Main | 216 | 5.80 | 1.514 | 0.319 | 1.833 |
| Coarser mesh | 84 | 5.80 | 1.340 | 0.333 | 1.673 |
| Coarser mesh and shorter range | 84 | 4.72 | 1.295 | 0.335 | 1.630 |

The runs' differences give an error bar on the mean at 300 K. Where the finer mesh gives more, what a mesh misses is taken to go as its spacing.

| Source | Arithmetic | Change (W/(m K)) |
| --- | --- | --- |
| Mesh, carried on to an endless one | (1.833 − 1.673)/(∛(216/84) − 1) | 0.432 |
| Range of the constants | 1.630 − 1.673 | −0.043 |

The root of the sum of their squares is 0.434 W/(m K).

A finite mesh misses the longest sound waves, and relaxation times treat collisions that keep the crystal momentum as if they resisted the flow. Both tend to make the value too low, and leaving out four-phonon scattering and defects makes it too high.

### The polymorph's values

At 300 K the mean is 1.8 ± 0.4 W/(m K). That bar is the mean's alone, and covers the mesh and the range of the third-order constants, but those constants weren't tested against DFT for S83. It doesn't cover the harmonic supercell's size, four-phonon scattering, the shift of frequencies with temperature or defects, which may matter more.

At 300 K S83 conducts 2.94, 0.825 and 1.86 W/(m K) along its conventional axes a, b and c. Half of its particle part comes from mean free paths under 13 nm, and grains of 30 nm would bring the mean down to 1.31 W/(m K).

With the force constants interpolated between the supercell's own wave vectors, S83 has imaginary modes down to 0.08i THz, which are left out of any sum that meets them. At q = (0, 1/8, 0) in the conventional cell's reciprocal axes, interpolation gives 0.08i THz, and a supercell that holds that wave vector gives 0.21 THz. So that mode is an artefact of the interpolation. The potential has no spins, so magnetic order, its heat capacity and its coupling to the lattice are left out. For Na in S83 43% of the rms force isn't harmonic at 300 K, so that element's motion is rough from there. No separate long-range electric term is added to the phonons, so the splitting of longitudinal from transverse optical modes is missing at Γ and rough near it. The values are for a perfect crystal, and assume that the phase survives at each temperature.

The mesh misses the longest sound waves, which its part of the bar doesn't cover. In other structures that left the conductivity too low as a rule, most of all when cold.

By direction the mesh's error is larger. At 300 K, the run with sampled wave vectors gives 3.08 ± 0.11, 1.04 ± 0.06 and 2.57 ± 0.12 W/(m K) along a, b and c of S83, against 2.94, 0.825 and 1.86.

## Inelastic neutron scattering of polymorph S83

The phonons here are calculated in the learned interatomic potential that was used for the structure search.

A neutron that creates a phonon loses that phonon's energy, so the scattering at each momentum transfer Q maps the spectrum. For one mode of angular frequency ω and eigenvector e, the strength is |Σ b·exp(−Q·U·Q/2)·(Q·e)/√m|²·(n + 1)·ħ/(2ω). Σ runs over the primitive cell's N atoms, b is the natural element's coherent scattering length in pymatgen's table, U the atom's mean square displacement, m its mass and n the mode's occupation. The dynamical matrix is taken at Q with the atoms' positions in its phases, so e already holds the phase factor through which the atoms interfere. S(Q, E) is the sum of the strengths in an energy bin, averaged over the directions of Q, and divided by N and by the bin's width. Modes under 0.1 THz are left out.

### Polymorph S83

The phonons are the learned potential's, from a supercell of 260 atoms. In each of 40 shells of Q, 0.25 1/Å thick, 100 vectors were drawn at random. The table gives S(Q, E) in thousandths of fm² per meV and atom, averaged over ranges of Q in 1/Å. Empty rows are skipped. Below the optical modes the scattering comes from few of the vectors, and is the least sure. Warming fills the low modes, but its thermal factor also weakens every one-phonon line, so the warm spectrum can lie under the cold one at high energies.

| Energy (meV) | 20 K, Q 0 to 2 | 20 K, Q 2 to 4 | 20 K, Q 4 to 6 | 20 K, Q 6 to 8 | 20 K, Q 8 to 10 | 300 K, Q 2 to 10 |
| --- | --- | --- | --- | --- | --- | --- |
| 0.0 to 2.1 | 0.6 | 13.8 | 63.7 | 119.0 | 297.1 | 619.2 |
| 2.1 to 4.2 | 1.3 | 60.1 | 115.1 | 196.1 | 263.5 | 641.0 |
| 4.2 to 6.3 | 2.4 | 62.4 | 139.8 | 239.4 | 435.3 | 579.2 |
| 6.3 to 8.4 | 6.1 | 85.1 | 203.7 | 367.0 | 566.8 | 632.8 |
| 8.4 to 10.5 | 5.1 | 60.2 | 140.0 | 247.3 | 408.5 | 353.4 |
| 10.5 to 12.6 | 4.7 | 47.4 | 119.9 | 214.5 | 331.7 | 246.2 |
| 12.6 to 14.7 | 8.7 | 84.5 | 199.0 | 371.8 | 522.3 | 358.3 |
| 14.7 to 16.7 | 9.6 | 76.2 | 203.4 | 353.9 | 517.4 | 319.6 |
| 16.7 to 18.8 | 9.7 | 66.1 | 163.3 | 288.8 | 424.5 | 240.7 |
| 18.8 to 20.9 | 6.2 | 37.8 | 99.6 | 178.3 | 267.6 | 137.3 |
| 20.9 to 23.0 | 5.7 | 38.2 | 92.4 | 165.1 | 246.5 | 121.8 |
| 23.0 to 25.1 | 4.6 | 34.8 | 90.2 | 149.6 | 230.9 | 111.9 |
| 25.1 to 27.2 | 4.2 | 29.4 | 72.6 | 137.3 | 202.4 | 96.4 |
| 27.2 to 29.3 | 1.9 | 13.4 | 35.6 | 61.2 | 94.9 | 44.1 |
| 29.3 to 31.4 | 3.8 | 30.7 | 79.5 | 147.4 | 214.2 | 94.6 |
| 31.4 to 33.5 | 7.0 | 53.0 | 130.4 | 252.9 | 349.8 | 153.3 |
| 33.5 to 35.6 | 4.1 | 26.0 | 65.2 | 122.6 | 170.3 | 73.9 |
| 35.6 to 37.7 | 4.4 | 20.5 | 53.7 | 94.7 | 141.7 | 56.5 |
| 37.7 to 39.8 | 4.8 | 22.4 | 60.0 | 107.4 | 154.8 | 61.9 |
| 39.8 to 41.9 | 2.0 | 8.3 | 25.9 | 44.1 | 65.4 | 25.2 |
| 41.9 to 44.0 | 1.9 | 7.6 | 23.6 | 43.7 | 60.1 | 23.6 |
| 44.0 to 46.1 | 1.9 | 7.0 | 22.9 | 40.3 | 62.3 | 22.5 |
| 46.1 to 48.2 | 1.9 | 7.8 | 25.5 | 45.0 | 68.2 | 24.6 |
| 48.2 to 50.2 | 0.2 | 1.2 | 5.0 | 7.9 | 12.2 | 4.2 |
| 62.8 to 64.9 | 0.6 | 3.3 | 9.2 | 15.2 | 22.7 | 8.8 |
| 73.3 to 75.4 | 0.3 | 3.2 | 7.0 | 12.4 | 19.8 | 7.2 |
| 75.4 to 77.5 | 0.2 | 1.5 | 4.4 | 6.4 | 10.2 | 3.9 |
| 77.5 to 79.6 | 0.4 | 1.9 | 5.0 | 8.8 | 13.2 | 5.0 |
| 79.6 to 81.7 | 0.5 | 1.5 | 4.4 | 7.2 | 12.5 | 4.4 |

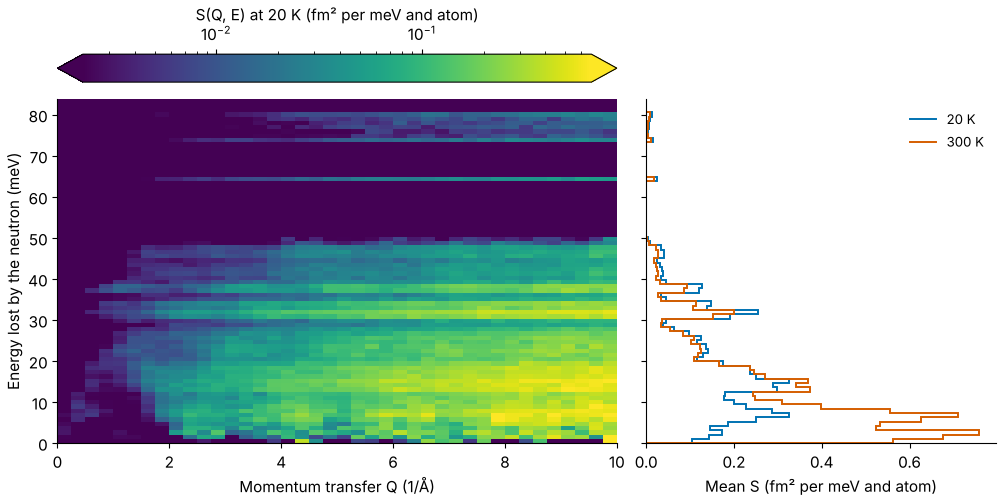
The coherent one-phonon scattering by a powder of S83 at 20 K (left, on a logarithmic scale), and its mean over Q from 2 to 10 1/Å at two temperatures (right). The speckle comes from sampling 100 vectors in each shell of Q.

These are the peaks of the mean spectrum at 20 K. A peak is a bin, 1.05 meV wide, that stands over three combined standard errors above the dip between it and any higher one. The search starts after the first bin that lies wholly above 0.1 THz, and at most the ten highest are listed.

| Energy (meV) | THz | S (fm² per meV and atom) | Standard error of S over ten batches of directions |
| --- | --- | --- | --- |
| 6.8 | 1.65 | 0.3247 | ±0.0168 |
| 15.2 | 3.67 | 0.3251 | ±0.0037 |
| 22.5 | 5.44 | 0.1416 | ±0.0045 |
| 31.9 | 7.72 | 0.2549 | ±0.0059 |
| 38.2 | 9.24 | 0.1280 | ±0.0025 |
| 41.3 | 10.00 | 0.0391 | ±0.0010 |
| 45.5 | 11.01 | 0.0407 | ±0.0012 |
| 64.4 | 15.57 | 0.0252 | ±0.0008 |
| 73.8 | 17.85 | 0.0161 | ±0.0006 |
| 80.1 | 19.36 | 0.0128 | ±0.0004 |

### Limits

As a test, six supercells were drawn from the harmonic phonons' own distribution of displacements, with zero-point motion. This is the rms force that the harmonic constants miss in them, as a share of the whole, at the first of 100, 300 and 600 K where it passes 40%. A large share need not shift an element's mean frequency much.

| T (K) | All atoms of S83 | O | Na | Cl | Cr |
| --- | --- | --- | --- | --- | --- |
| 300 | 23% | 21% | 43% | 23% | 22% |

The bars cover the sampling alone. Incoherent scattering, absorption, scattering by several phonons and the modes' widths are left out, as is which Q and E an instrument can reach. With the force constants interpolated between the supercell's own wave vectors, S83 has imaginary modes down to 0.08i THz, which are left out of any sum that meets them. At q = (0, 1/8, 0) in the conventional cell's reciprocal axes, interpolation gives 0.08i THz, and a supercell that holds that wave vector gives 0.21 THz. So that mode is an artefact of the interpolation. For Na in S83 43% of the rms force isn't harmonic at 300 K, so that element's motion is rough from there. No separate long-range electric term is added to the phonons, so the splitting of longitudinal from transverse optical modes is missing at Γ and rough near it. The potential has no spins, and magnetic scattering is left out.

## Powder patterns and thermal motion of polymorph S83

DFT here is VASP in r²SCAN+rVV10.

The phonons here are calculated in the learned interatomic potential that was used for the structure search.

A powder pattern is how a laboratory would recognise the phase. The lines' places follow from the cell by Bragg's law, λ = 2d sin θ, and their strengths from the structure factor F = Σ f·exp(−2π² g·U·g)·exp(2πi g·r), summed over the atoms. Here g is the reciprocal vector of length 1/d, r an atom's place, U its tensor of mean square displacements, and f its scattering strength. For X-rays f starts at the atomic number and falls with sin θ/λ, and for neutrons it's a fixed length, which doesn't grow with the atomic number. Both come from standard tables for neutral, natural atoms. The wavelength is set to λ = 1.5406 Å (copper Kα₁) throughout.

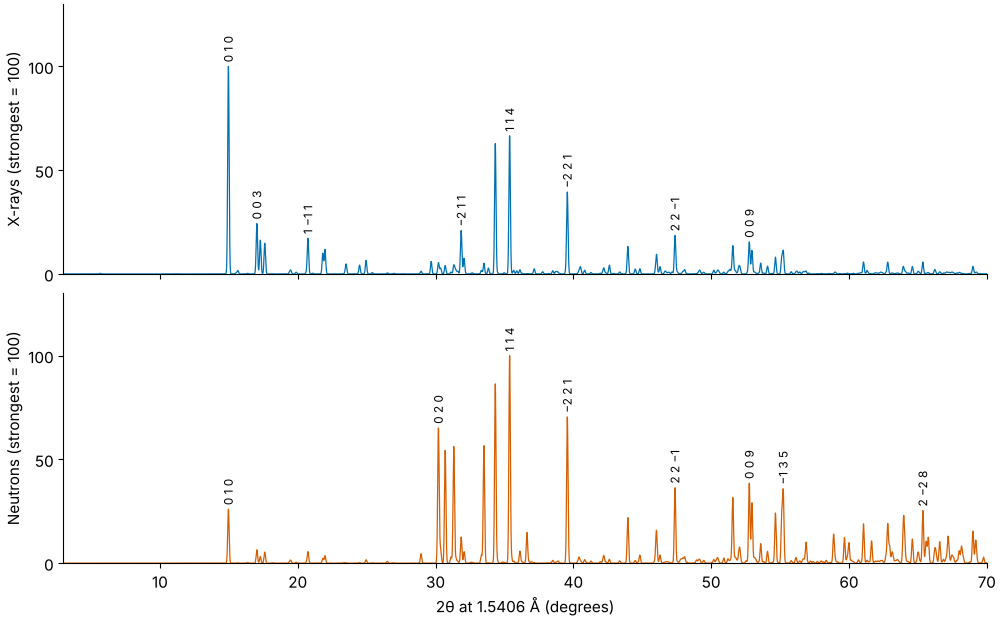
The calculated powder pattern of S83, for X-rays (top) and neutrons (bottom). Lines are given a full width of 0.12°, and some strong peaks are labelled, in the conventional cell of S83, by the reflection that adds the most at their top.

### Polymorph S83

DFT's static cell, in P-1, has a = 5.879, b = 5.972 and c = 15.784 Å, with α = 91.3°, β = 98.9° and γ = 102.3°. The thermal strain comes from the learned potential's phonons in twelve strained cells. To first order it is the elastic compliance times Σ E·γ/V, where E is a mode's energy with its zero-point part, γ its Grüneisen tensor and V the volume. At 300 K that gives 0.52%, 0.74% and 0.26% along a, b and c. The cell then has a = 5.909, b = 6.016 and c = 15.824 Å, with α = 92.2°, β = 98.8° and γ = 99.9°, which is 2.3% larger in volume. The fractional coordinates are left as DFT's.

#### Thermal motion

An atom of mass m has U = Σ E·e·e*/(m·ω²), averaged over the mesh's wave vectors and summed over the branches, where E is a mode's energy with its zero-point part and e the atom's part of its eigenvector. These come from the learned potential's harmonic phonons, on a mesh of 12×12×4. A finite mesh misses a little of the longest waves' motion. At 300 K the distinct sites have the following, in Å², with B = 8π²U for the mean.

| Element and Wyckoff letter | x | y | z | Least U | Middle | Greatest | Mean U | B |
| --- | --- | --- | --- | --- | --- | --- | --- | --- |
| O i | 0.4792 | 0.6960 | 0.4781 | 0.0087 | 0.0106 | 0.0168 | 0.0121 | 0.95 |
| Na i | 0.2743 | 0.9594 | 0.4305 | 0.0126 | 0.0218 | 0.0490 | 0.0278 | 2.20 |
| Cl i | 0.0114 | 0.7233 | 0.5554 | 0.0101 | 0.0114 | 0.0206 | 0.0140 | 1.11 |
| Cl i | 0.1669 | 0.2440 | 0.6622 | 0.0104 | 0.0130 | 0.0240 | 0.0158 | 1.25 |
| Cl i | 0.7770 | 0.7405 | 0.1197 | 0.0114 | 0.0130 | 0.0215 | 0.0153 | 1.21 |
| Cl i | 0.3283 | 0.2854 | 0.1146 | 0.0108 | 0.0129 | 0.0219 | 0.0152 | 1.20 |
| Cl i | 0.3193 | 0.7512 | 0.2173 | 0.0117 | 0.0129 | 0.0225 | 0.0157 | 1.24 |
| Cl i | 0.8699 | 0.2926 | 0.2134 | 0.0115 | 0.0129 | 0.0212 | 0.0152 | 1.20 |
| Cl i | 0.8039 | 0.2684 | 0.9985 | 0.0110 | 0.0137 | 0.0225 | 0.0157 | 1.24 |
| Cl i | 0.4387 | 0.3007 | 0.3279 | 0.0102 | 0.0125 | 0.0248 | 0.0158 | 1.25 |
| Cr i | 0.9516 | 0.4889 | 0.8896 | 0.0087 | 0.0112 | 0.0146 | 0.0115 | 0.91 |
| Cr i | 0.5984 | 0.5216 | 0.2226 | 0.0083 | 0.0110 | 0.0134 | 0.0109 | 0.86 |
| Cr i | 0.6837 | 0.5116 | 0.4529 | 0.0084 | 0.0089 | 0.0113 | 0.0095 | 0.75 |

| T (K) | Mean U of O | Mean U of Na | Mean U of Cl | Mean U of Cr |
| --- | --- | --- | --- | --- |
| 0 | 0.0035 | 0.0060 | 0.0032 | 0.0019 |
| 100 | 0.0055 | 0.0107 | 0.0060 | 0.0041 |
| 200 | 0.0086 | 0.0190 | 0.0105 | 0.0073 |
| 300 | 0.0121 | 0.0278 | 0.0153 | 0.0106 |
| 400 | 0.0156 | 0.0368 | 0.0202 | 0.0140 |
| 600 | 0.0230 | 0.0548 | 0.0301 | 0.0209 |
| 900 | 0.0341 | 0.0819 | 0.0450 | 0.0312 |

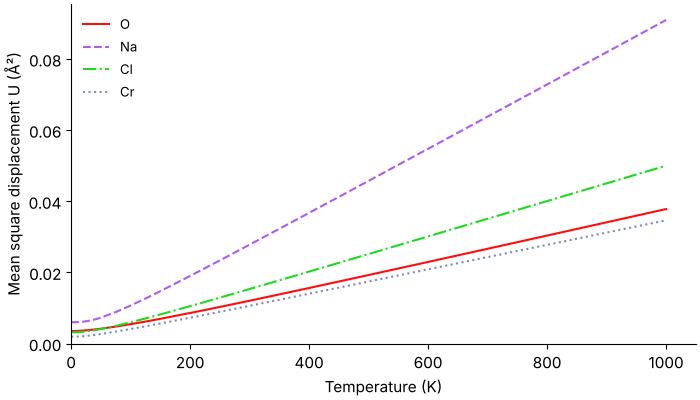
The harmonic mean square displacement along one direction in S83, averaged over directions and over each element's atoms. What remains at 0 K is zero-point motion.

#### The strongest X-ray line, worked through

For 0 1 0, d = 5.9129 Å, so 2θ = 14.97° and sin θ/λ = 0.0846 per Å. Each element's sum is over its atoms in the calculated cell of 26, and holds their phases and thermal factors.

| Element | f (electrons) | Sum, real part | Imaginary part |
| --- | --- | --- | --- |
| O | 7.45 | −0.661 | 0.000 |
| Na | 10.01 | 1.912 | 0.000 |
| Cl | 15.69 | −2.170 | 0.000 |
| Cr | 22.31 | −5.928 | 0.000 |

Adding f times each sum gives |F| = 152.1 electrons. The line's strength is |F|² times the number of equivalent reflections, 2, times the Lorentz and polarisation factor (1 + cos²2θ)/(sin²θ·cos θ) = 114.9. Neutrons have the same form without the factor 1 + cos²2θ.

#### Lines

From 2θ = 3.1° to 70°, 160 distinct reflections reach 1% of the strongest for X-rays or for neutrons. These are the 150 strongest. Reflections that overlap are listed apart.

| h k l | d (Å) | 2θ (°) | Equivalents | X-ray F (electrons) | X-ray strength (strongest = 100) | Neutron F (fm) | Neutron strength (strongest = 100) |
| --- | --- | --- | --- | --- | --- | --- | --- |
| 0 1 0 | 5.9129 | 14.97 | 2 | 152.1 | 100.0 | 39.2 | 26.0 |
| 0 1 −1 | 5.6554 | 15.66 | 2 | 20.1 | 1.6 | 3.5 | 0.2 |
| 0 0 3 | 5.2005 | 17.04 | 2 | 85.5 | 24.3 | 22.2 | 6.5 |
| 1 0 1 | 5.1258 | 17.29 | 2 | 71.1 | 16.3 | 15.8 | 3.2 |
| 1 0 −2 | 5.0329 | 17.61 | 2 | 69.1 | 14.8 | 20.9 | 5.3 |
| 1 −1 0 | 4.5493 | 19.50 | 2 | 25.2 | 1.6 | 10.9 | 1.2 |
| 1 −1 1 | 4.2789 | 20.74 | 2 | 88.1 | 17.2 | 25.0 | 5.6 |
| −1 1 2 | 4.0700 | 21.82 | 2 | 70.7 | 10.0 | 16.9 | 2.3 |
| 0 1 −3 | 4.0407 | 21.98 | 2 | 77.6 | 11.8 | 21.3 | 3.6 |
| 0 1 3 | 3.7821 | 23.50 | 2 | 53.3 | 4.8 | 5.1 | 0.2 |
| 1 1 −2 | 3.6323 | 24.49 | 2 | 52.4 | 4.3 | 6.7 | 0.3 |
| 1 1 1 | 3.5645 | 24.96 | 2 | 61.1 | 5.6 | 7.6 | 0.4 |
| −1 1 3 | 3.5642 | 24.96 | 2 | 24.5 | 0.9 | 14.2 | 1.3 |
| −1 1 4 | 3.0818 | 28.95 | 2 | 34.7 | 1.3 | 31.1 | 4.5 |
| 1 0 4 | 3.0070 | 29.69 | 2 | 76.2 | 6.0 | 0.7 | 0.0 |
| 0 2 0 | 2.9565 | 30.21 | 2 | 70.6 | 5.0 | 119.7 | 62.2 |
| 1 0 −5 | 2.9508 | 30.26 | 2 | 29.3 | 0.9 | 36.6 | 5.8 |
| 0 2 −1 | 2.9408 | 30.37 | 2 | 52.4 | 2.7 | 38.9 | 6.5 |
| 2 0 −1 | 2.9098 | 30.70 | 2 | 64.7 | 4.0 | 113.8 | 54.5 |
| 2 0 0 | 2.8716 | 31.12 | 2 | 30.5 | 0.9 | 25.1 | 2.6 |
| 1 −1 4 | 2.8534 | 31.32 | 2 | 65.8 | 4.0 | 117.6 | 56.0 |
| 1 −2 0 | 2.8453 | 31.42 | 2 | 42.7 | 1.7 | 16.3 | 1.1 |
| 0 1 −5 | 2.8388 | 31.49 | 2 | 36.5 | 1.2 | 21.8 | 1.9 |
| 0 2 −2 | 2.8277 | 31.62 | 2 | 36.8 | 1.2 | 15.2 | 0.9 |
| −1 2 1 | 2.8073 | 31.85 | 2 | 48.3 | 2.1 | 16.6 | 1.1 |
| −2 1 1 | 2.8066 | 31.86 | 2 | 145.1 | 18.8 | 54.3 | 11.6 |
| 1 −2 1 | 2.7909 | 32.04 | 2 | 61.2 | 3.3 | 9.7 | 0.4 |
| 2 −1 0 | 2.7878 | 32.08 | 2 | 73.6 | 4.8 | 36.8 | 5.3 |
| −1 2 2 | 2.6874 | 33.31 | 2 | 1.3 | 0.0 | 17.8 | 1.1 |
| 2 −1 1 | 2.6860 | 33.33 | 2 | 45.6 | 1.7 | 27.2 | 2.7 |
| −1 1 5 | 2.6719 | 33.51 | 2 | 80.3 | 5.2 | 126.0 | 56.7 |
| 0 2 −3 | 2.6470 | 33.84 | 2 | 60.1 | 2.8 | 7.1 | 0.2 |
| 1 1 −5 | 2.6097 | 34.34 | 2 | 287.3 | 62.8 | 159.1 | 86.5 |
| 0 0 6 | 2.6002 | 34.46 | 2 | 17.6 | 0.2 | 18.8 | 1.2 |
| 1 1 4 | 2.5353 | 35.38 | 2 | 305.6 | 66.5 | 175.9 | 100.0 |
| 2 −1 2 | 2.5257 | 35.51 | 2 | 11.5 | 0.1 | 27.4 | 2.4 |
| 2 0 −4 | 2.5164 | 35.65 | 2 | 40.3 | 1.1 | 7.0 | 0.2 |
| 0 2 3 | 2.4996 | 35.90 | 2 | 45.8 | 1.4 | 3.3 | 0.0 |
| 1 −1 5 | 2.4846 | 36.12 | 2 | 54.3 | 2.0 | 43.1 | 5.8 |
| 2 1 −1 | 2.4510 | 36.63 | 2 | 15.5 | 0.2 | 69.8 | 14.8 |
| −2 1 4 | 2.4176 | 37.16 | 2 | 62.3 | 2.5 | 7.2 | 0.2 |
| 0 1 6 | 2.3239 | 38.72 | 2 | 43.2 | 1.1 | 12.4 | 0.4 |
| −1 2 4 | 2.3170 | 38.84 | 2 | 43.4 | 1.1 | 14.6 | 0.6 |
| 1 −2 4 | 2.2807 | 39.48 | 2 | 54.8 | 1.7 | 13.5 | 0.5 |
| −2 2 1 | 2.2762 | 39.56 | 2 | 253.4 | 35.7 | 156.2 | 64.3 |
| 2 −2 0 | 2.2746 | 39.59 | 2 | 83.1 | 3.8 | 52.2 | 7.2 |
| −2 2 2 | 2.2308 | 40.40 | 2 | 49.1 | 1.3 | 31.8 | 2.6 |
| 2 1 −4 | 2.2253 | 40.51 | 2 | 70.8 | 2.6 | 18.5 | 0.9 |
| 2 1 2 | 2.2090 | 40.82 | 2 | 58.6 | 1.8 | 26.0 | 1.7 |
| 2 −2 2 | 2.1394 | 42.21 | 2 | 75.4 | 2.7 | 38.7 | 3.5 |
| −1 2 5 | 2.1200 | 42.61 | 2 | 89.9 | 3.8 | 22.5 | 1.2 |
| 1 −2 5 | 2.0853 | 43.36 | 2 | 40.5 | 0.7 | 22.2 | 1.1 |
| 1 2 −5 | 2.0584 | 43.95 | 2 | 173.7 | 13.3 | 100.1 | 21.9 |
| −2 2 4 | 2.0350 | 44.49 | 2 | 58.8 | 1.5 | 21.4 | 1.0 |
| 0 2 −6 | 2.0204 | 44.82 | 2 | 77.8 | 2.5 | 42.8 | 3.9 |
| 1 0 7 | 1.9723 | 45.98 | 2 | 73.6 | 2.2 | 35.0 | 2.5 |
| 0 3 0 | 1.9710 | 46.01 | 2 | 12.7 | 0.1 | 47.4 | 4.6 |
| 1 2 4 | 1.9697 | 46.04 | 2 | 144.2 | 8.2 | 71.8 | 10.4 |
| 2 0 5 | 1.9599 | 46.29 | 2 | 84.3 | 2.8 | 41.5 | 3.4 |
| 1 0 −8 | 1.9456 | 46.65 | 2 | 55.5 | 1.2 | 6.8 | 0.1 |
| 2 2 −1 | 1.9173 | 47.38 | 2 | 218.4 | 17.7 | 136.1 | 35.6 |
| 3 0 −3 | 1.8997 | 47.84 | 2 | 20.0 | 0.1 | 25.7 | 1.2 |
| −3 1 3 | 1.8958 | 47.95 | 2 | 56.5 | 1.2 | 33.7 | 2.1 |
| 0 2 6 | 1.8910 | 48.08 | 2 | 75.5 | 2.0 | 40.0 | 3.0 |
| −2 1 7 | 1.8595 | 48.94 | 2 | 22.0 | 0.2 | 29.3 | 1.6 |
| 1 −3 3 | 1.8543 | 49.09 | 2 | 50.7 | 0.9 | 28.2 | 1.4 |
| 1 1 −8 | 1.8512 | 49.18 | 2 | 69.1 | 1.6 | 27.8 | 1.4 |
| 3 0 −4 | 1.8413 | 49.46 | 2 | 49.6 | 0.8 | 26.5 | 1.3 |
| 2 2 −4 | 1.8162 | 50.19 | 2 | 70.3 | 1.6 | 29.2 | 1.5 |
| 1 1 7 | 1.8066 | 50.48 | 2 | 67.4 | 1.5 | 33.2 | 1.9 |
| 2 1 −7 | 1.7921 | 50.91 | 2 | 52.0 | 0.9 | 37.3 | 2.4 |
| 2 2 2 | 1.7822 | 51.22 | 2 | 60.7 | 1.1 | 31.1 | 1.6 |
| −2 3 1 | 1.7782 | 51.34 | 2 | 77.5 | 1.9 | 24.0 | 1.0 |
| 1 −3 4 | 1.7709 | 51.57 | 2 | 208.6 | 13.3 | 136.5 | 31.1 |
| 3 0 −5 | 1.7649 | 51.75 | 2 | 67.5 | 1.4 | 38.3 | 2.4 |
| 3 −2 0 | 1.7577 | 51.98 | 2 | 73.2 | 1.6 | 32.6 | 1.8 |
| −1 3 4 | 1.7556 | 52.05 | 2 | 77.0 | 1.8 | 53.5 | 4.7 |
| −3 1 5 | 1.7540 | 52.10 | 2 | 68.3 | 1.4 | 39.5 | 2.6 |
| 1 −2 7 | 1.7406 | 52.53 | 2 | 5.9 | 0.0 | 26.0 | 1.1 |
| 0 0 9 | 1.7335 | 52.77 | 2 | 225.8 | 14.8 | 154.4 | 38.3 |
| 3 −1 3 | 1.7277 | 52.96 | 2 | 197.9 | 11.3 | 134.4 | 28.8 |
| 2 −3 2 | 1.7216 | 53.16 | 2 | 50.6 | 0.7 | 35.5 | 2.0 |
| 0 3 −5 | 1.7189 | 53.25 | 2 | 32.0 | 0.3 | 29.5 | 1.4 |
| 3 0 3 | 1.7086 | 53.59 | 2 | 136.5 | 5.2 | 77.4 | 9.4 |
| 0 1 −9 | 1.6942 | 54.09 | 2 | 117.0 | 3.8 | 60.7 | 5.7 |
| 1 −3 5 | 1.6780 | 54.65 | 2 | 71.5 | 1.4 | 64.1 | 6.2 |
| 3 0 −6 | 1.6776 | 54.67 | 2 | 158.5 | 6.7 | 109.2 | 18.1 |
| −3 1 6 | 1.6649 | 55.12 | 2 | 168.6 | 7.5 | 122.4 | 22.4 |
| −1 3 5 | 1.6618 | 55.23 | 2 | 200.9 | 10.6 | 149.8 | 33.5 |
| −2 3 4 | 1.6461 | 55.80 | 2 | 64.9 | 1.1 | 28.8 | 1.2 |
| 3 −1 4 | 1.6368 | 56.15 | 2 | 55.8 | 0.8 | 42.6 | 2.6 |
| 0 1 9 | 1.6343 | 56.24 | 2 | 66.2 | 1.1 | 6.0 | 0.1 |
| 0 3 −6 | 1.6236 | 56.64 | 2 | 54.9 | 0.7 | 32.4 | 1.5 |
| 3 0 4 | 1.6175 | 56.88 | 2 | 65.9 | 1.1 | 51.2 | 3.7 |
| 1 3 −5 | 1.6171 | 56.89 | 2 | 1.9 | 0.0 | 65.8 | 6.2 |
| 0 2 8 | 1.5803 | 58.35 | 2 | 18.8 | 0.1 | 29.8 | 1.2 |
| 3 1 −6 | 1.5674 | 58.87 | 2 | 6.6 | 0.0 | 61.5 | 5.1 |
| 3 1 3 | 1.5669 | 58.89 | 2 | 11.0 | 0.0 | 78.4 | 8.3 |
| −1 3 6 | 1.5655 | 58.95 | 2 | 41.8 | 0.4 | 35.1 | 1.7 |
| 1 3 4 | 1.5483 | 59.67 | 2 | 29.3 | 0.2 | 96.7 | 12.4 |
| 1 3 −6 | 1.5437 | 59.87 | 2 | 40.2 | 0.4 | 44.7 | 2.6 |
| 0 2 −9 | 1.5408 | 59.99 | 2 | 16.7 | 0.1 | 79.7 | 8.3 |
| 3 −2 4 | 1.5403 | 60.01 | 2 | 4.3 | 0.0 | 32.4 | 1.4 |
| −3 2 6 | 1.5367 | 60.17 | 2 | 15.4 | 0.1 | 32.9 | 1.4 |
| 3 0 5 | 1.5248 | 60.69 | 2 | 38.5 | 0.3 | 34.6 | 1.5 |
| 2 3 −1 | 1.5166 | 61.05 | 2 | 162.4 | 5.5 | 121.1 | 18.8 |
| 2 −1 8 | 1.5106 | 61.32 | 2 | 79.9 | 1.3 | 25.8 | 0.8 |
| 2 0 8 | 1.5035 | 61.64 | 2 | 25.0 | 0.1 | 92.2 | 10.7 |
| 0 4 −1 | 1.4809 | 62.68 | 2 | 58.5 | 0.7 | 51.7 | 3.3 |
| 0 4 0 | 1.4782 | 62.81 | 2 | 168.0 | 5.5 | 122.6 | 18.4 |
| 2 0 −10 | 1.4754 | 62.95 | 2 | 29.0 | 0.2 | 81.4 | 8.1 |
| −4 1 2 | 1.4720 | 63.11 | 2 | 4.9 | 0.0 | 52.0 | 3.3 |
| −4 1 1 | 1.4708 | 63.17 | 2 | 14.0 | 0.0 | 43.7 | 2.3 |
| 1 −2 9 | 1.4696 | 63.22 | 2 | 26.2 | 0.1 | 30.9 | 1.2 |
| 0 4 1 | 1.4625 | 63.56 | 2 | 43.6 | 0.4 | 30.3 | 1.1 |
| 4 0 −2 | 1.4549 | 63.94 | 2 | 134.4 | 3.4 | 99.6 | 11.9 |
| 0 2 9 | 1.4537 | 63.99 | 2 | 48.5 | 0.4 | 111.0 | 14.7 |
| 3 −1 6 | 1.4520 | 64.08 | 2 | 70.5 | 0.9 | 51.6 | 3.2 |
| 1 −1 10 | 1.4418 | 64.59 | 2 | 77.1 | 1.1 | 57.8 | 3.9 |
| −2 1 10 | 1.4415 | 64.60 | 2 | 116.1 | 2.5 | 79.6 | 7.5 |
| −2 2 9 | 1.4335 | 65.01 | 2 | 74.5 | 1.0 | 53.6 | 3.3 |
| 1 0 −11 | 1.4323 | 65.07 | 2 | 48.9 | 0.4 | 41.5 | 2.0 |
| 2 −2 8 | 1.4267 | 65.36 | 2 | 176.5 | 5.6 | 127.5 | 18.8 |
| 3 −3 3 | 1.4263 | 65.38 | 2 | 26.4 | 0.1 | 77.6 | 7.0 |
| 2 −4 0 | 1.4226 | 65.57 | 2 | 39.9 | 0.3 | 65.6 | 5.0 |
| 2 1 −10 | 1.4217 | 65.62 | 2 | 20.7 | 0.1 | 76.1 | 6.7 |
| 0 2 −10 | 1.4194 | 65.74 | 2 | 43.2 | 0.3 | 52.0 | 3.1 |
| −2 4 1 | 1.4189 | 65.76 | 2 | 37.6 | 0.3 | 88.2 | 8.9 |
| 1 −4 4 | 1.4104 | 66.21 | 2 | 101.5 | 1.8 | 64.0 | 4.7 |
| 4 0 1 | 1.4090 | 66.28 | 2 | 66.4 | 0.8 | 57.1 | 3.7 |
| 2 1 8 | 1.4090 | 66.28 | 2 | 19.0 | 0.1 | 31.8 | 1.2 |
| −3 3 5 | 1.4076 | 66.36 | 2 | 9.5 | 0.0 | 40.8 | 1.9 |
| −2 4 2 | 1.4037 | 66.57 | 2 | 16.4 | 0.0 | 33.7 | 1.3 |
| −4 2 2 | 1.4033 | 66.59 | 2 | 35.4 | 0.2 | 82.5 | 7.7 |
| 1 2 −10 | 1.3982 | 66.86 | 2 | 43.1 | 0.3 | 36.3 | 1.5 |
| 2 −1 9 | 1.3950 | 67.04 | 2 | 38.9 | 0.3 | 33.7 | 1.3 |
| 4 0 −5 | 1.3934 | 67.12 | 2 | 61.1 | 0.6 | 39.6 | 1.8 |
| 3 2 −6 | 1.3921 | 67.19 | 2 | 44.1 | 0.3 | 101.2 | 11.4 |
| −3 1 9 | 1.3904 | 67.29 | 2 | 62.4 | 0.7 | 41.6 | 1.9 |
| 2 0 9 | 1.3874 | 67.45 | 2 | 33.3 | 0.2 | 37.7 | 1.6 |
| 3 −2 6 | 1.3872 | 67.46 | 2 | 45.4 | 0.3 | 37.9 | 1.6 |
| −1 1 11 | 1.3850 | 67.58 | 2 | 54.8 | 0.5 | 45.6 | 2.3 |
| 3 −3 4 | 1.3776 | 67.99 | 2 | 42.2 | 0.3 | 67.9 | 5.1 |
| 3 2 3 | 1.3746 | 68.16 | 2 | 27.8 | 0.1 | 83.0 | 7.5 |
| 4 −2 1 | 1.3730 | 68.25 | 2 | 17.0 | 0.0 | 37.8 | 1.6 |
| 1 1 10 | 1.3721 | 68.30 | 2 | 3.4 | 0.0 | 35.9 | 1.4 |
| 4 1 −2 | 1.3602 | 68.99 | 2 | 145.4 | 3.4 | 117.6 | 14.9 |
| −3 3 6 | 1.3567 | 69.19 | 2 | 49.5 | 0.4 | 96.5 | 10.0 |
| 4 1 −1 | 1.3556 | 69.26 | 2 | 60.7 | 0.6 | 44.9 | 2.2 |
| 0 3 −9 | 1.3469 | 69.77 | 2 | 1.0 | 0.0 | 50.9 | 2.7 |

### Limits

As a test, six supercells were drawn from the harmonic phonons' own distribution of displacements, with zero-point motion. This is the rms force that the harmonic constants miss in them, as a share of the whole, at the first of 100, 300 and 600 K where it passes 40%. A large share need not shift an element's mean frequency much.

| T (K) | All atoms of S83 | O | Na | Cl | Cr |
| --- | --- | --- | --- | --- | --- |
| 300 | 23% | 21% | 43% | 23% | 22% |

Texture, absorption, anomalous scattering and diffuse scattering are left out. The neutron pattern is the nuclei's alone, with no magnetic lines. With the force constants interpolated between the supercell's own wave vectors, S83 has imaginary modes down to 0.08i THz, which are left out of any sum that meets them. At q = (0, 1/8, 0) in the conventional cell's reciprocal axes, interpolation gives 0.08i THz, and a supercell that holds that wave vector gives 0.21 THz. So that mode is an artefact of the interpolation. For Na in S83 43% of the rms force isn't harmonic at 300 K, so that element's motion is rough from there. No separate long-range electric term is added to the phonons, so the splitting of longitudinal from transverse optical modes is missing at Γ and rough near it.

## Local structure and the atoms' vibrations of polymorph S83

The phonons here are calculated in the learned interatomic potential that was used for the structure search.

Total scattering and X-ray absorption fine structure see distances between atoms, blurred by vibration. Neighbours tend to move together, so the blur is less than their separate motions would give. For two atoms joined by the unit vector d, the mean square relative displacement is σ² = d·U₁·d + d·U₂·d − 2⟨(d·u₁)(d·u₂)⟩, where U is an atom's own mean square displacement and the last term is summed over all the phonons with their phases.

### Polymorph S83

The phonons are the learned potential's, from a supercell of 260 atoms and a mesh of 12×12×4 wave vectors. Distances are those of its static structure, with no thermal expansion.

#### Near contacts

Each row is a set of contacts that symmetry makes equal, in the first shell of its two elements. Two elements are listed if their shortest distance is within 1.25 times the larger of their nearest-neighbour distances. A shell ends at the widest gap in their distances that begins within 1.35 times the shortest. σ² is in Å². The last column is the share of the two atoms' separate motion at 300 K that their moving together removes.

| Pair | Length (Å) | In the primitive cell | σ² at 20 K | σ² at 100 K | σ² at 200 K | σ² at 300 K | σ² at 450 K | σ² at 600 K | Correlation |
| --- | --- | --- | --- | --- | --- | --- | --- | --- | --- |
| Na–O | 2.248 | 2 | 0.0050 | 0.0054 | 0.0070 | 0.0090 | 0.0124 | 0.0161 | 58% |
| Na–O | 2.604 | 2 | 0.0118 | 0.0187 | 0.0320 | 0.0463 | 0.0683 | 0.0905 | 10% |
| Cr–O | 1.869 | 2 | 0.0024 | 0.0024 | 0.0025 | 0.0028 | 0.0035 | 0.0042 | 84% |
| Cr–O | 1.871 | 2 | 0.0024 | 0.0024 | 0.0026 | 0.0029 | 0.0035 | 0.0043 | 86% |
| Na–Cl | 2.741 | 2 | 0.0061 | 0.0076 | 0.0115 | 0.0162 | 0.0235 | 0.0310 | 52% |
| Na–Cl | 2.781 | 2 | 0.0068 | 0.0088 | 0.0140 | 0.0198 | 0.0289 | 0.0382 | 47% |
| Na–Cl | 2.822 | 2 | 0.0069 | 0.0094 | 0.0152 | 0.0216 | 0.0316 | 0.0418 | 35% |
| Na–Cl | 2.982 | 2 | 0.0097 | 0.0153 | 0.0267 | 0.0388 | 0.0575 | 0.0763 | 22% |
| Na–Cl | 3.516 | 2 | 0.0122 | 0.0231 | 0.0423 | 0.0623 | 0.0926 | 0.1231 | 1% |
| Cr–Cl | 2.324 | 2 | 0.0025 | 0.0025 | 0.0031 | 0.0039 | 0.0054 | 0.0069 | 84% |
| Cr–Cl | 2.330 | 2 | 0.0025 | 0.0026 | 0.0031 | 0.0040 | 0.0055 | 0.0071 | 84% |
| Cr–Cl | 2.330 | 2 | 0.0025 | 0.0026 | 0.0031 | 0.0040 | 0.0055 | 0.0071 | 82% |
| Cr–Cl | 2.331 | 2 | 0.0025 | 0.0026 | 0.0032 | 0.0040 | 0.0055 | 0.0071 | 84% |
| Cr–Cl | 2.334 | 2 | 0.0025 | 0.0026 | 0.0032 | 0.0041 | 0.0056 | 0.0072 | 82% |
| Cr–Cl | 2.335 | 2 | 0.0025 | 0.0026 | 0.0032 | 0.0041 | 0.0056 | 0.0073 | 80% |
| Cr–Cl | 2.337 | 2 | 0.0025 | 0.0026 | 0.0032 | 0.0041 | 0.0057 | 0.0073 | 82% |
| Cr–Cl | 2.338 | 2 | 0.0025 | 0.0026 | 0.0032 | 0.0041 | 0.0057 | 0.0074 | 83% |
| Cr–Cl | 2.339 | 2 | 0.0025 | 0.0026 | 0.0032 | 0.0041 | 0.0057 | 0.0074 | 81% |
| Cr–Cl | 2.340 | 2 | 0.0025 | 0.0026 | 0.0033 | 0.0042 | 0.0058 | 0.0074 | 83% |
| Cr–Cl | 2.340 | 2 | 0.0026 | 0.0026 | 0.0033 | 0.0042 | 0.0058 | 0.0074 | 83% |
| Cr–Cl | 2.347 | 2 | 0.0026 | 0.0027 | 0.0034 | 0.0043 | 0.0060 | 0.0078 | 82% |
| Cr–Cl | 2.400 | 2 | 0.0030 | 0.0032 | 0.0042 | 0.0056 | 0.0079 | 0.0103 | 74% |
| Cr–Cl | 2.407 | 2 | 0.0031 | 0.0033 | 0.0044 | 0.0058 | 0.0082 | 0.0107 | 74% |
| Cr–Cl | 2.493 | 2 | 0.0034 | 0.0038 | 0.0053 | 0.0073 | 0.0104 | 0.0136 | 67% |
| Cr–Cl | 2.506 | 2 | 0.0034 | 0.0038 | 0.0054 | 0.0074 | 0.0106 | 0.0139 | 61% |

Where a shell is narrow, a measurement sees its thermal σ² and the static variance of its lengths added together. By kind, and split at any gap of over 0.2 Å, these are:

| Pair | Contacts in the primitive cell | Mean length (Å) | Static variance (Å²) | Thermal σ² at 20 K (Å²) | At 300 K | Range of lengths (Å) | Range of σ² at 300 K |
| --- | --- | --- | --- | --- | --- | --- | --- |
| Na–O from 2.25 Å | 2 | 2.248 | 0.0000 | 0.0050 | 0.0090 | 2.248 to 2.248 | 0.0090 to 0.0090 |
| Na–O from 2.60 Å | 2 | 2.604 | 0.0000 | 0.0118 | 0.0463 | 2.604 to 2.604 | 0.0463 to 0.0463 |
| Cr–O | 4 | 1.870 | 0.0000 | 0.0024 | 0.0028 | 1.869 to 1.871 | 0.0028 to 0.0029 |
| Na–Cl from 2.74 Å | 8 | 2.832 | 0.0084 | 0.0074 | 0.0241 | 2.741 to 2.982 | 0.0162 to 0.0388 |
| Na–Cl from 3.52 Å | 2 | 3.516 | 0.0000 | 0.0122 | 0.0623 | 3.516 to 3.516 | 0.0623 to 0.0623 |
| Cr–Cl | 32 | 2.364 | 0.0031 | 0.0027 | 0.0047 | 2.324 to 2.506 | 0.0039 to 0.0074 |

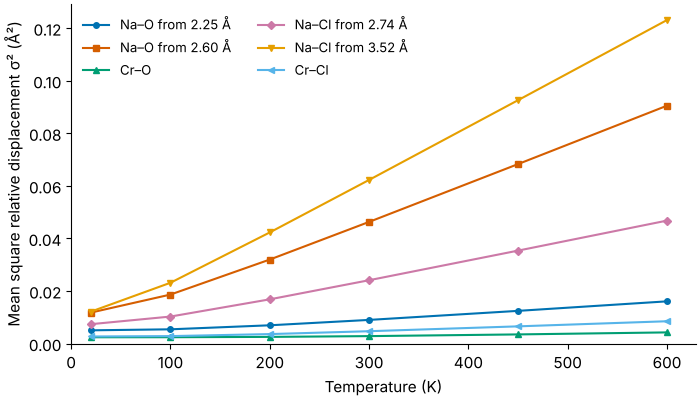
The mean σ² of each kind of near contact in S83. A stiff bond has a small value that rises slowly.

#### Pair distribution

Every pair within 13.5 Å adds a Gaussian of variance σ² at its distance. With ρᵢⱼ(r) the pairs of two elements per Å and per atom, each counted from both of its atoms, ρ the atoms per Å³ and w an element's weight, G(r) = Σ wᵢ·wⱼ·ρᵢⱼ(r)/(⟨w⟩²·r) − 4πr·ρ. Here ρ = 1/20.572. For X-rays w is taken as the atomic number, and for neutrons it is the natural element's scattering length in pymatgen's table. At 300 K, in 1/Å²:

| r (Å) | X-rays | neutrons |
| --- | --- | --- |
| 1.20 | −0.73 | −0.73 |
| 1.30 | −0.79 | −0.79 |
| 1.40 | −0.86 | −0.86 |
| 1.50 | −0.92 | −0.92 |
| 1.60 | −0.98 | −0.98 |
| 1.70 | −1.03 | −1.04 |
| 1.80 | −0.76 | −0.89 |
| 1.90 | −0.51 | −0.77 |
| 2.00 | −1.18 | −1.19 |
| 2.10 | −1.24 | −1.24 |
| 2.20 | −0.48 | −0.87 |
| 2.30 | 4.84 | 1.59 |
| 2.40 | 3.76 | 1.05 |
| 2.50 | −0.03 | −0.68 |
| 2.60 | −0.99 | −1.17 |
| 2.70 | −1.17 | −1.29 |
| 2.80 | −0.99 | −1.28 |
| 2.90 | −1.40 | −1.34 |
| 3.00 | −1.30 | −0.95 |
| 3.10 | −0.50 | 0.58 |
| 3.20 | 0.80 | 2.86 |
| 3.30 | 2.09 | 4.44 |
| 3.40 | 2.74 | 4.29 |
| 3.50 | 1.47 | 2.55 |
| 3.60 | 0.30 | 1.03 |
| 3.70 | −0.43 | 0.03 |
| 3.80 | −0.86 | −0.74 |
| 3.90 | −1.15 | −1.22 |
| 4.00 | −1.10 | −1.28 |
| 4.10 | −0.54 | −0.94 |
| 4.20 | 0.06 | −0.52 |
| 4.30 | 0.03 | −0.35 |
| 4.40 | −0.47 | −0.62 |
| 4.50 | −0.85 | −0.94 |
| 4.60 | −0.66 | −0.37 |
| 4.70 | −0.76 | −0.27 |
| 4.80 | −1.45 | −1.38 |
| 4.90 | −1.70 | −1.82 |
| 5.00 | −1.75 | −1.87 |
| 5.10 | −1.39 | −1.70 |
| 5.20 | −0.21 | −1.10 |
| 5.30 | 1.04 | −0.39 |
| 5.40 | 1.32 | −0.04 |
| 5.50 | 1.23 | 0.26 |
| 5.60 | 1.12 | 0.79 |
| 5.70 | 1.18 | 1.74 |
| 5.80 | 1.94 | 2.99 |
| 5.90 | 2.66 | 3.50 |
| 6.00 | 2.18 | 2.59 |
| 6.10 | 0.98 | 1.06 |
| 6.20 | −0.15 | −0.07 |
| 6.30 | −0.90 | −0.65 |
| 6.40 | −1.40 | −0.98 |
| 6.50 | −1.74 | −1.09 |
| 6.60 | −1.65 | −0.90 |
| 6.70 | −1.02 | −0.48 |
| 6.80 | −0.28 | −0.08 |
| 6.90 | −0.03 | 0.05 |
| 7.00 | −0.15 | −0.13 |
| 7.10 | −0.01 | −0.27 |
| 7.20 | 0.39 | −0.19 |
| 7.30 | 0.65 | 0.07 |
| 7.40 | 0.73 | 0.36 |
| 7.50 | 0.57 | 0.29 |
| 7.60 | 0.26 | −0.08 |
| 7.70 | 0.09 | −0.36 |
| 7.80 | 0.12 | −0.46 |
| 7.90 | 0.19 | −0.44 |
| 8.00 | 0.07 | −0.44 |

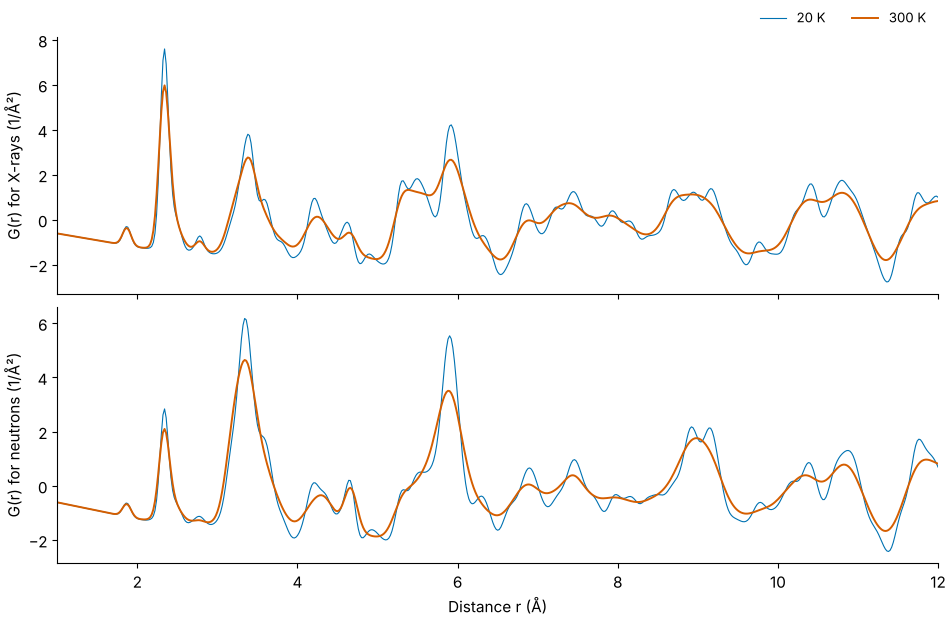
The reduced pair distribution function of S83 at 20 and 300 K, weighted for X-rays and for neutrons. The peaks' widths come from harmonic vibration alone, with no instrument's blur.

#### Kinetic energies and isotopes

An atom's kinetic energy K is half of its share of every mode's energy, and its mean force constant is its mass times its mean square angular frequency. K exceeds the classical 3kT/2 by an amount that, when hot, goes as the force constant over the mass, so among one element's sites the stiffest draws the heavy isotopes most. Modes too soft to count elsewhere are given their classical energy here. For a nominal isotope one unit heavier than the element's mean mass m, whether or not it has one, ln β = (K/kT − 3/2)/(m + 1), to first order in the mass. For the first site below at 300 K that is (53.774/25.852 − 1.5)/(16.00 + 1) = 34.12×10⁻³. Between two phases at equilibrium the difference of their 1000 ln β is the vibrational part of the fractionation, per thousand. In the heaviest elements the nucleus's size matters more.

| Element | Atoms | Nearest neighbour (Å) | K at 20 K (meV) | K at 300 K | K at 600 K | Force constant (N/m) | 1000 ln β at 300 K | At 600 K |
| --- | --- | --- | --- | --- | --- | --- | --- | --- |
| O | 2 | 1.869 | 40.546 | 53.774 | 85.685 | 213 | 34.12 | 9.25 |
| Na | 2 | 2.248 | 14.172 | 40.803 | 78.583 | 38 | 3.26 | 0.83 |
| Cl | 2 | 2.407 | 17.256 | 41.654 | 79.018 | 83 | 3.05 | 0.78 |
| Cl | 2 | 2.335 | 17.844 | 41.967 | 79.183 | 92 | 3.38 | 0.86 |
| Cl | 2 | 2.330 | 19.744 | 42.654 | 79.540 | 112 | 4.11 | 1.05 |
| Cl | 2 | 2.331 | 19.733 | 42.636 | 79.530 | 112 | 4.09 | 1.05 |
| Cl | 2 | 2.340 | 19.368 | 42.501 | 79.459 | 108 | 3.95 | 1.01 |
| Cl | 2 | 2.324 | 19.795 | 42.672 | 79.549 | 113 | 4.13 | 1.06 |
| Cl | 2 | 2.337 | 19.438 | 42.537 | 79.479 | 109 | 3.99 | 1.02 |
| Cl | 2 | 2.330 | 18.803 | 42.354 | 79.385 | 104 | 3.80 | 0.97 |
| Cr | 2 | 2.330 | 23.949 | 44.451 | 80.483 | 244 | 4.14 | 1.07 |
| Cr | 2 | 2.324 | 24.122 | 44.504 | 80.511 | 246 | 4.18 | 1.08 |
| Cr | 2 | 1.869 | 24.678 | 45.218 | 80.949 | 285 | 4.70 | 1.24 |

### Limits

As a test, six supercells were drawn from the harmonic phonons' own distribution of displacements, with zero-point motion. This is the rms force that the harmonic constants miss in them, as a share of the whole, at the first of 100, 300 and 600 K where it passes 40%. A large share need not shift an element's mean frequency much.

| T (K) | All atoms of S83 | O | Na | Cl | Cr |
| --- | --- | --- | --- | --- | --- |
| 300 | 23% | 21% | 43% | 23% | 22% |

The motion is harmonic, so the peaks are symmetric. These values have no error bar of their own. With the force constants interpolated between the supercell's own wave vectors, S83 has imaginary modes down to 0.08i THz, which are left out of any sum that meets them. At q = (0, 1/8, 0) in the conventional cell's reciprocal axes, interpolation gives 0.08i THz, and a supercell that holds that wave vector gives 0.21 THz. So that mode is an artefact of the interpolation. The potential has no spins, so magnetic order, its heat capacity and its coupling to the lattice are left out. For Na in S83 43% of the rms force isn't harmonic at 300 K, so that element's motion is rough from there. No separate long-range electric term is added to the phonons, so the splitting of longitudinal from transverse optical modes is missing at Γ and rough near it.
